# Simulated properties of LaYb2Ge3F19, polymorph S16

The nominal charges in LaYb2Ge3F19 are La +3, Yb +2, Ge +4 and F -1. A structure search gave the polymorphs and their orderings their names. “The learned potential” is the interatomic potential of that search. Our DFT code, like VASP, is a plane-wave DFT code. These logs supplement a report on the compound, whose other calculations supply the inputs that aren't derived here.

S16, an ordered state, as relaxed in r²SCAN+rVV10 with no U, in fractional coordinates:
Pc; a 7.893, b 5.350, c 16.379, α 90.0, β 95.5, γ 90.0
La 2a 0.515 0.710 0.641
Yb 2a 0.002 0.753 0.909
Yb 2a 0.295 0.255 0.799
Ge 2a 0.043 0.747 0.589
Ge 2a 0.501 0.774 0.951
Ge 2a 0.814 0.277 0.746
F 2a 0.592 0.352 0.758
F 2a 0.437 0.593 0.861
F 2a 0.535 0.507 0.511
F 2a 0.373 0.011 0.705
F 2a 0.992 0.462 0.523
F 2a 0.261 0.751 0.553
F 2a 0.567 0.043 0.541
F 2a 0.295 0.511 0.698
F 2a 0.974 0.945 0.496
F 2a 0.030 0.244 0.723
F 2a 0.160 0.919 0.827
F 2a 0.719 0.747 0.927
F 2a 0.284 0.788 0.976
F 2a 0.863 0.577 0.796
F 2a 0.844 0.110 0.840
F 2a 0.477 0.060 0.891
F 2a 0.132 0.412 0.882
F 2a 0.771 0.443 0.649
F 2a 0.748 0.990 0.694
La has 7 F at 2.27–2.48 Å; Yb has 8 F at 2.12–2.56 Å; Ge has 3 or 6 F at 1.77–1.89 Å.
By those neighbours, no two La share an anion; the Yb polyhedra share corners with one another and form chains; no two Ge share an anion. All the bonds between cations and anions together form a three-dimensional network.

A calculation below may use another cell or other axes, or relax the structure again.

## Magnetism of LaYb2Ge3F19, polymorph S16

These runs look for the magnetic ground state. They fix a Hubbard U, try several fillings of the open shells, and go on to compare spin orders where there are any to compare.

Starting structure, polymorph S16, as r²SCAN+rVV10 relaxed it
atoms  volume (Å³ an atom)
50     13.768

Our DFT code, linear response in r²SCAN+U, polymorph S16, in a first state, with U in = Yb 4.0 eV, cell repeated 1×1×1
Crystal: 50 atoms, lattice volume = 688.394 Å³
Yb (atom 46 and its equivalents): n₀ = 12.9787, χ₀ = -0.0099 eV⁻¹, χ = -0.0097 eV⁻¹, U = 1.694 eV
Yb (atom 47 and its equivalents): n₀ = 12.9815, χ₀ = -0.0095 eV⁻¹, χ = -0.0093 eV⁻¹, U = 1.850 eV

Mean energy of the shell's filled levels (eV), polymorph S16, and the U at which r²SCAN+U meets HSE06: U in + (HSE06 − at U in) / (at U in + 1 − at U in)
element  measured from                      HSE06  at U in  at U in + 1  U (eV)
Yb       the mean of the filled F p levels  0.272  -0.103   -0.651       3.32

Our DFT code, linear response in r²SCAN+U, polymorph S16, in the lowest state of the search below, with U in = Yb 3.32 eV, cell repeated 1×1×1
Crystal: 50 atoms, lattice volume = 688.394 Å³
Yb (atom 46 and its equivalents): n₀ = 12.9807, χ₀ = -0.0120 eV⁻¹, χ = -0.0119 eV⁻¹, U = 0.842 eV
Yb (atom 47 and its equivalents): n₀ = 12.9833, χ₀ = -0.0109 eV⁻¹, χ = -0.0108 eV⁻¹, U = 0.996 eV

Mean energy of the shell's filled levels (eV), polymorph S16, and the U at which r²SCAN+U meets HSE06: U in + (HSE06 − at U in) / (at U in + 1 − at U in)
element  measured from                      HSE06  at U in  at U in + 1  U (eV)
Yb       the mean of the filled F p levels  0.272  0.273    -0.283       3.32

U by element, polymorph S16. The U used comes from the state before the last search, as the mean over that element's sites, and the last column is how far it moves when recalculated in that search's lowest state
element  U used (eV)  from              change (eV)
Yb       3.32         matched to HSE06  0.0

Occupation-matrix control in r²SCAN+U, polymorph S16, Yb with 13 electrons: 12 of 12 starts converged (its two orbital bases give 11 distinct high-spin fillings), and the lowest 10 are listed.

start                                                                                     above lowest (eV an ion)  gap (eV)  moments (μB)
↑ z3 xz2 yz2 z(x2-y2) xyz x(x2-3y2) y(3x2-y2), ↓ z3 xz2 yz2 z(x2-y2) xyz x(x2-3y2)        0.0000                    1.86      Yb |m| 0.98 to 0.98
↑ z3 xz2 yz2 z(x2-y2) xyz x(x2-3y2) y(3x2-y2), ↓ z3 xz2 z(x2-y2) xyz x(x2-3y2) y(3x2-y2)  0.0000                    1.86      Yb |m| 0.98 to 0.98
↑ z3 xz2 yz2 z(x2-y2) xyz x(x2-3y2) y(3x2-y2), ↓ z3 yz2 z(x2-y2) xyz x(x2-3y2) y(3x2-y2)  0.0000                    1.86      Yb |m| 0.98 to 0.99
↑ x3 y3 z3 x(y2-z2) y(z2-x2) z(x2-y2) xyz, ↓ y3 z3 x(y2-z2) y(z2-x2) z(x2-y2) xyz         0.0000                    1.86      Yb |m| 0.98 to 0.98
↑ z3 xz2 yz2 z(x2-y2) xyz x(x2-3y2) y(3x2-y2), ↓ z3 xz2 yz2 z(x2-y2) xyz y(3x2-y2)        0.0000                    1.86      Yb |m| 0.98 to 0.98
↑ x3 y3 z3 x(y2-z2) y(z2-x2) z(x2-y2) xyz, ↓ x3 y3 z3 x(y2-z2) y(z2-x2) z(x2-y2) xyz      0.0000                    1.86      Yb |m| 0.98 to 0.98
↑ x3 y3 z3 x(y2-z2) y(z2-x2) z(x2-y2) xyz, ↓ x3 y3 z3 y(z2-x2) z(x2-y2) xyz               0.0039                    1.86      Yb |m| 0.98 to 0.99
↑ x3 y3 z3 x(y2-z2) y(z2-x2) z(x2-y2) xyz, ↓ x3 y3 z3 x(y2-z2) y(z2-x2) z(x2-y2)          0.0461                    1.87      Yb |m| 0.98 to 0.99
↑ x3 y3 z3 x(y2-z2) y(z2-x2) z(x2-y2) xyz, ↓ x3 y3 z3 x(y2-z2) y(z2-x2) xyz               0.0508                    1.82      Yb |m| 0.99 to 0.99
↑ x3 y3 z3 x(y2-z2) y(z2-x2) z(x2-y2) xyz, ↓ x3 y3 z3 x(y2-z2) z(x2-y2) xyz               0.0515                    1.85      Yb |m| 0.99 to 0.99

The routes to the ground state at that U, polymorph S16. Each is named for its start, which the run is free to leave. The fillings tried have the nominal charge's count of electrons, or one within an electron of it. Where none of them beat the state that the search began with, an element's lowest filling is that state's
route                          E (eV)         gap (eV)  moments (μB)
lowest of all                  -124397.52824  1.862     Yb +0.98,-0.98,+0.98,-0.98
each element's lowest filling  -124397.52769  1.858     Yb +0.99,+0.98,+0.99,+0.98
Our code's search              -124397.52824  1.862     Yb +0.98,-0.98,+0.98,-0.98
U-ramping                      not converged            none

Unlike fillings after relaxation of the cell and atoms in r²SCAN+U+D4, polymorph S16. The spin orders are calculated on filling 2
state      atoms  volume (Å³ an atom)  space group  E (eV)         gap (eV)  moments (μB)
filling 1  50     14.016               Pc           -124400.07914  1.93      Yb +0.99,+0.98,+0.99,+0.99
filling 2  50     14.017               Pc           -124400.0792   1.933     Yb +0.99,-0.98,-0.99,-0.99

The same in HSE06+D4, polymorph S16
state      E (eV)         gap (eV)  moments (μB)
filling 2  -124228.03218  3.983     Yb +0.99,-0.99,-0.99,-0.99
filling 1  -124228.03179  3.981     Yb +0.99,+0.99,+0.99,+0.99

The primitive cell to which the supercells and wavevectors below refer, and its spins, polymorph S16
a =   0.0001  -5.3793  -0.0000  (Å; length 5.379)
b =  -7.9033   0.0002  -0.0024  (Å; length 7.903)
c =   1.5246  -0.0000 -16.4843  (Å; length 16.555)
element  fractional position   moment (μB)
Yb       0.2466 0.0004 0.9072  +0.98
Yb       0.7441 0.2969 0.7991  -0.98
Yb       0.7526 0.0004 0.4071  -0.98
Yb       0.2551 0.2970 0.2991  -0.98

Collinear spin orders in r²SCAN+U, polymorph S16: the lowest 12 of 12, each against parallel spins in its own supercell (rows of the matrix on the primitive cell)
supercell    spins     above parallel (meV a primitive cell)  gap (eV)
100/020/001  udddduuu  -0.114                                 1.92
100/010/001  udud      -0.097                                 1.92
100/020/001  uduududd  -0.097                                 1.92
100/010/001  uddu      -0.095                                 1.93
100/011/002  uduududd  -0.087                                 1.93
101/010/002  uududdud  -0.054                                 1.93
101/010/002  uuuddddu  -0.044                                 1.93
100/020/001  uuuddddu  -0.008                                 1.92
100/020/001  uududdud  -0.005                                 1.92
100/010/001  uudd      0.001                                  1.92
100/011/002  uuuddddu  0.008                                  1.92
101/010/002  uuuudddd  0.056                                  1.93

The order that is called the lowest from here on, polymorph S16
udud in 100/010/001
It lies 0.017 meV a primitive cell above udddduuu in 100/020/001, and is taken because a near-tie goes to the earlier supercell in a fixed list, and to parallel spins.

Heisenberg fit, E = −Σ J s·s′ over pairs of unit spins within 7.0 Å, polymorph S16: 12 orders, rms energy 0.069 meV, rms miss of an order that is left out 0.034 meV
pair   distance (Å)  pairs a cell  J (meV)         error (meV)
Yb–Yb  4.08–4.09     4             -0.012          0.002
Yb–Yb  5.38–5.38     4             0.003           0.002
Yb–Yb  6.28–6.29     4             not determined
Yb–Yb  6.69–6.69     2             not determined

Our DFT code, HSE06, polymorph S16, the lowest order, run in supercell 100/010/001
Crystal: 50 atoms, lattice volume = 700.836 Å³
Magnetization: 0.0000 μB (234.0000 up, 234.0000 down)
Absolute magnetization: 4.1059 μB (∫|ρ↑−ρ↓|, with the PAW one-centre terms)
E sigma→0 (E₀):  -124222.610735 eV

Our DFT code, HSE06, polymorph S16, a rival (uddu in 100/010/001), run in supercell 100/010/001
Crystal: 50 atoms, lattice volume = 700.836 Å³
Magnetization: 0.0000 μB (234.0000 up, 234.0000 down)
Absolute magnetization: 4.1060 μB (∫|ρ↑−ρ↓|, with the PAW one-centre terms)
E sigma→0 (E₀):  -124222.610735 eV

That rival above the lowest order, polymorph S16. It is the closest among the orders that fit one supercell with the lowest, kept their moments before the hybrid and differ from it in the fitted pairs' alignments. The hybrid's difference is rounded to a hundredth of a meV
functional  meV a primitive cell
r²SCAN+U    0.003
HSE06       0.000
other orders that lie below that rival in r²SCAN+U and weren't run in HSE06: 2, the nearest within 0.000 meV of the lowest

No Monte Carlo for polymorph S16, as the fit doesn't determine the couplings: the orders' rms energy is under a tenth of a meV
range of the orders' energies, a spin, over k_B (K): 0.492

The lowest order after its own relaxation in r²SCAN+U+D4, polymorph S16
state         atoms  volume (Å³ an atom)  space group  E (eV)         gap (eV)  moments (μB)
lowest order  50     14.017               Pc           -124400.07925  1.932     Yb +0.99,-0.98,+0.99,-0.98



Our DFT code, the lowest of the runs with spin–orbit coupling, polymorph S16. Fully relativistic potentials give this energy a zero of its own.
r²SCAN+U gives a shell that isn't half full too little orbital moment, in an f shell by several times, so its orbital and total moments here are unreliable
Magnetization: |M| = 1.8338 μB,  M = (-0.0016, -1.2973, -1.2962) μB
E sigma→0 (E₀):  -124256.375705 eV
--- Hubbard shell moments (per corrected site; Tr N in electrons; μ in μ_B) ---
  shell 0 (Yb): Tr N=12.9806  μ_S=(-0.0007, +0.6300, +0.6294)  μ_L=(-0.0026, +0.4175, +0.4190)  μ=(-0.0033, +1.0475, +1.0484)
  shell 1 (Yb): Tr N=12.9828  μ_S=(-0.0007, -0.6299, -0.6295)  μ_L=(-0.0182, -0.4232, -0.4149)  μ=(-0.0189, -1.0532, -1.0444)
  shell 2 (Yb): Tr N=12.9806  μ_S=(-0.0005, -0.6312, -0.6305)  μ_L=(-0.0105, -0.4290, -0.4318)  μ=(-0.0110, -1.0602, -1.0623)
  shell 3 (Yb): Tr N=12.9828  μ_S=(+0.0005, -0.6299, -0.6296)  μ_L=(-0.0143, -0.4188, -0.4110)  μ=(-0.0138, -1.0486, -1.0406)

Our DFT code, high-frequency dielectric response in HSE06, polymorph S16
The run gave no tensor, so it sets no share of exact exchange, and the final method is HSE06+D4.

On the structure relaxed in HSE06+D4, polymorph S16 (50 atoms, Pc, 14.239 Å³ an atom). The gaps are between the points of a coarse k-mesh, and so are upper limits
method and order          E (eV)         gap (eV)  net moment (μB)  moments (μB)
HSE06+D4, lowest order    -124228.07662  3.957     0.0              Yb +0.99,-0.99,+0.99,-0.99
HSE06+D4, parallel spins  -124228.07651  3.952     4.0              Yb +0.99,+0.99,+0.99,+0.99

The lowest order's own cell after that relaxation, and its moments over 0.3 μB, polymorph S16
a =   0.0000  -5.3994   0.0000  (Å; length 5.399)
b =  -7.9569   0.0000  -0.0209  (Å; length 7.957)
c =   1.4964   0.0001 -16.5673  (Å; length 16.635)
element  fractional position   moment (μB)
Yb       0.2465 0.9983 0.9062  +0.99
Yb       0.7442 0.2975 0.7994  -0.99
Yb       0.7527 0.9983 0.4062  +0.99
Yb       0.2550 0.2976 0.2994  -0.99

### Limits

An order is the lowest only among the collinear ones that were tried, and on the one state of the open shells that they started from. Any temperature is for classical spins with fitted couplings. For an open f shell that isn't half filled, those leave out the shell's large anisotropy, and the temperature is no prediction.

## Charges and bonding of LaYb2Ge3F19 in polymorph S16

It is one ordered structure, in space group Pc.

Bader's analysis divides space at the surfaces across which the electron density has no gradient, so that each nucleus has a basin. The basins were found in the density of all electrons, rebuilt from the projector-augmented waves, with the weights of Yu and Trinkle in critic2. The smooth valence density was then added up in them, since a grid can't resolve the cusps at the nuclei.

The cell has 50 atoms, and these vectors in Å, which fix the axes x, y and z and all fractional coordinates: a₁ = (0.0000, -5.3498, 0.0000); a₂ = (-7.8927, 0.0000, 0.0114); a₃ = (1.5513, 0.0000, -16.3055). The density is that of r²SCAN+rVV10 in VASP at 600 eV, on a 3×2×1 mesh of k-points, and is tabulated on a grid of 80×120×240 points. A Hubbard U − J of 6.9 eV on the f shell of Yb is added, as calculated in VASP for this composition, chosen within the range tried to match HSE06's gap, and the structure is kept as it was relaxed, without a U and with the relaxation's own spins. The spins are in the lowest collinear order that was found for a cell of 50 atoms, with opposed sublattices.

```
       N       E                     dE             d eps       ncg     rms          rms(c)
DAV:   1    -0.553051319326E+03   -0.55305E+03   -0.27722E-03  8000   0.295E-01    0.582E-01
DAV:   2    -0.553051349136E+03   -0.29810E-04   -0.30439E-04  4430   0.120E-01    0.558E-01
DAV:   3    -0.553051358856E+03   -0.97193E-05   -0.99042E-05  3480   0.872E-02    0.493E-01
DAV:   4    -0.553051368791E+03   -0.99354E-05   -0.48168E-05  3340   0.371E-01    0.146E-01
DAV:   5    -0.553051376562E+03   -0.77711E-05   -0.66276E-05  3250   0.586E-02
   1 F= -.55305138E+03 E0= -.55305138E+03  d E =-.738265E-12  mag=    -0.0000
```

This is critic2's table, with the atoms in order of atomic number. Volumes are in bohr³, each of 0.14818 Å³. The last column has the valence electrons in each basin, and the columns cp, ncp and mult, which label the sites, aren't used. Nor are Pop and Lap, the sums of the whole density and its Laplacian, which the cusps spoil.

```
* Integrated atomic properties
# Integrable properties 1 to 4
# Id   cp   ncp   Name  Z   mult     Volume            Pop             Lap          electrons
  1    1    1      F    9   --   8.66802406E+01  9.95812017E+00  5.67176831E-01  7.76458843E+00
  2    2    2      F    9   --   8.92960837E+01  9.65897859E+00  2.00220349E-01  7.75080189E+00
  3    3    3      F    9   --   9.92798093E+01  9.67907186E+00  2.07317714E-01  7.74648727E+00
  4    4    4      F    9   --   1.04898041E+02  9.83474761E+00  4.00644583E-01  7.77834953E+00
  5    5    5      F    9   --   1.05562694E+02  9.77128305E+00  1.92652851E-01  7.76336895E+00
  6    6    6      F    9   --   9.41290028E+01  9.73682219E+00 -6.62976008E-03  7.75206739E+00
  7    7    7      F    9   --   1.02325839E+02  9.76542883E+00 -5.20959049E-01  7.74897852E+00
  8    8    8      F    9   --   9.86081719E+01  9.71949129E+00 -3.03668423E-02  7.77532823E+00
  9    9    9      F    9   --   1.04523829E+02  9.79737333E+00  4.05320891E-02  7.76522555E+00
  10   10   10     F    9   --   9.44046508E+01  9.65702221E+00 -3.77408115E-01  7.74679708E+00
  11   11   11     F    9   --   9.30780380E+01  9.70514854E+00 -9.29494622E-02  7.77866580E+00
  12   12   12     F    9   --   9.72127018E+01  9.71119328E+00  3.47802860E-01  7.75078740E+00
  13   13   13     F    9   --   9.55422334E+01  9.80807117E+00 -1.53506888E+00  7.74758322E+00
  14   14   14     F    9   --   9.21561438E+01  9.76437860E+00  4.43382842E-01  7.75490674E+00
  15   15   15     F    9   --   9.71666084E+01  9.68100631E+00 -2.77613388E-01  7.73732622E+00
  16   16   16     F    9   --   9.80127436E+01  9.78143562E+00 -2.85927881E-02  7.74678039E+00
  17   17   17     F    9   --   9.15104524E+01  9.84492963E+00  4.92931459E-02  7.78006435E+00
  18   18   18     F    9   --   9.22306032E+01  9.69978440E+00  1.87069303E-01  7.75209716E+00
  19   19   19     F    9   --   9.63890319E+01  9.73449109E+00 -1.97352403E-02  7.75814797E+00
  20   20   15     F    9   --   9.71633160E+01  9.68119639E+00 -2.82694498E-01  7.73750245E+00
  21   21   16     F    9   --   9.80142345E+01  9.78134208E+00 -3.00945239E-02  7.74670206E+00
  22   22   7      F    9   --   1.02323234E+02  9.76545528E+00 -5.20734749E-01  7.74897445E+00
  23   23   8      F    9   --   9.86130865E+01  9.71952511E+00 -3.02638343E-02  7.77537525E+00
  24   24   9      F    9   --   1.04504595E+02  9.79742184E+00  3.99452920E-02  7.76529680E+00
  25   25   6      F    9   --   9.41315559E+01  9.73683658E+00 -6.02229427E-03  7.75208125E+00
  26   26   3      F    9   --   9.92766924E+01  9.67910820E+00  2.06942446E-01  7.74650253E+00
  27   27   1      F    9   --   8.66831616E+01  9.95808817E+00  5.62959297E-01  7.76458188E+00
  28   28   5      F    9   --   1.05580812E+02  9.77147087E+00  1.92111431E-01  7.76357335E+00
  29   29   10     F    9   --   9.43994007E+01  9.65695853E+00 -3.73014045E-01  7.74676225E+00
  30   30   17     F    9   --   9.15069007E+01  9.84502527E+00  4.95013245E-02  7.78016001E+00
  31   31   12     F    9   --   9.72103845E+01  9.71123324E+00  5.21174643E-01  7.75081836E+00
  32   32   13     F    9   --   9.55371948E+01  9.80817330E+00 -1.53209204E+00  7.74767720E+00
  33   33   4      F    9   --   1.04893373E+02  9.83468576E+00  4.00559740E-01  7.77831250E+00
  34   34   14     F    9   --   9.21425790E+01  9.76423891E+00  4.40044773E-01  7.75476544E+00
  35   35   2      F    9   --   8.92967473E+01  9.65898732E+00  1.99757852E-01  7.75082186E+00
  36   36   11     F    9   --   9.30871935E+01  9.70524987E+00 -9.43500576E-02  7.77877059E+00
  37   37   19     F    9   --   9.63884825E+01  9.73450185E+00 -1.96639855E-02  7.75815596E+00
  38   38   18     F    9   --   9.22315909E+01  9.69978270E+00  1.87212960E-01  7.75208828E+00
  39   39   20     Ge   32  --   1.33015826E+02  3.03546191E+01 -4.16983379E-01  1.24500777E+01
  40   40   21     Ge   32  --   3.68992908E+01  3.10542011E+01  1.95226860E+00  1.11758297E+01
  41   41   22     Ge   32  --   3.70331828E+01  2.89039730E+01 -1.44305697E-01  1.11918723E+01
  42   42   20     Ge   32  --   1.33016755E+02  3.03545460E+01 -4.14489038E-01  1.24499922E+01
  43   43   21     Ge   32  --   3.68987200E+01  3.10541181E+01  1.95091390E+00  1.11757899E+01
  44   44   22     Ge   32  --   3.70332304E+01  2.89039302E+01 -1.44250970E-01  1.11918495E+01
  45   45   23     La   57  --   1.25515047E+02  5.63932068E+01 -1.20944165E-02  8.57936692E+00
  46   46   23     La   57  --   1.25516322E+02  5.63932111E+01 -1.19959501E-02  8.57936844E+00
  47   47   24     Yb   70  --   7.90469972E+01  6.80527129E+01 -9.46565671E-01  2.15936888E+01
  48   48   25     Yb   70  --   7.82429485E+01  6.26421519E+01 -1.79095045E-01  2.16105374E+01
  49   49   24     Yb   70  --   7.90586034E+01  6.80525408E+01 -1.11416321E+00  2.15937877E+01
  50   50   25     Yb   70  --   7.82444889E+01  6.26421833E+01 -1.77287896E-01  2.16105679E+01
------------------------------------------------------------------------------------------------
  Sum                            4.64551286E+03  9.25419453E+02 -1.26867961E-11  4.68000003E+02
```

critic2 took 4.8 s, reading the grids included, with 16 threads (Intel(R) Xeon(R) Processor).

The basins hold 468.000 of the cell's 468 valence electrons, and fill 688.39 of its 688.39 Å³. An atom's charge is the valence count that the calculation gives it, less the electrons N in its basin. Its radius is that of a sphere of the basin's volume.

The moments are sums of VASP's spin density in soft-edged spheres round the atoms, as large as can be without overlapping (radii Yb 0.96 Å). They miss the spin between the spheres, so they can lie below VASP's projected moments.

| Site | Atoms | Fractional position | Valence | N | Charge (e) | Volume (Å³) | Radius (Å) | Moment in a sphere (μB) |
| --- | --- | --- | --- | --- | --- | --- | --- | --- |
| La | 2 | 0.290 0.515 0.641 | 11 | 8.579 | +2.421 | 18.60 | 1.64 | 0.00, 0.00 |
| Yb1 | 2 | 0.247 0.002 0.909 | 24 | 21.594 | +2.406 | 11.71 | 1.41 | +0.99, +0.99 |
| Yb2 | 2 | 0.745 0.295 0.799 | 24 | 21.611 | +2.389 | 11.59 | 1.40 | -0.99, -0.99 |
| Ge1 | 2 | 0.253 0.043 0.589 | 14 | 12.450 | +1.550 | 19.71 | 1.68 | 0.00, 0.00 |
| Ge2 | 2 | 0.226 0.501 0.951 | 14 | 11.176 | +2.824 | 5.47 | 1.09 | 0.00, 0.00 |
| Ge3 | 2 | 0.723 0.814 0.746 | 14 | 11.192 | +2.808 | 5.49 | 1.09 | 0.00, 0.00 |
| F1 | 2 | 0.648 0.592 0.758 | 7 | 7.765 | -0.765 | 12.84 | 1.45 | 0.00, 0.00 |
| F2 | 2 | 0.407 0.437 0.861 | 7 | 7.751 | -0.751 | 13.23 | 1.47 | 0.00, 0.00 |
| F3 | 2 | 0.493 0.535 0.511 | 7 | 7.747 | -0.747 | 14.71 | 1.52 | 0.00, 0.00 |
| F4 | 2 | 0.989 0.373 0.705 | 7 | 7.778 | -0.778 | 15.54 | 1.55 | 0.00, 0.00 |
| F5 | 2 | 0.538 0.992 0.523 | 7 | 7.764 | -0.764 | 15.64 | 1.55 | 0.00, 0.00 |
| F6 | 2 | 0.249 0.261 0.553 | 7 | 7.752 | -0.752 | 13.95 | 1.49 | 0.00, 0.00 |
| F7 | 2 | 0.957 0.567 0.541 | 7 | 7.749 | -0.749 | 15.16 | 1.54 | 0.00, 0.00 |
| F8 | 2 | 0.489 0.295 0.698 | 7 | 7.775 | -0.775 | 14.61 | 1.52 | 0.00, 0.00 |
| F9 | 2 | 0.055 0.974 0.496 | 7 | 7.765 | -0.765 | 15.49 | 1.55 | 0.00, 0.00 |
| F10 | 2 | 0.756 0.030 0.723 | 7 | 7.747 | -0.747 | 13.99 | 1.49 | 0.00, 0.00 |
| F11 | 2 | 0.081 0.160 0.827 | 7 | 7.779 | -0.779 | 13.79 | 1.49 | 0.00, 0.00 |
| F12 | 2 | 0.253 0.719 0.927 | 7 | 7.751 | -0.751 | 14.41 | 1.51 | 0.00, 0.00 |
| F13 | 2 | 0.212 0.284 0.976 | 7 | 7.748 | -0.748 | 14.16 | 1.50 | 0.00, 0.00 |
| F14 | 2 | 0.423 0.863 0.796 | 7 | 7.755 | -0.755 | 13.66 | 1.48 | 0.00, 0.00 |
| F15 | 2 | 0.890 0.844 0.840 | 7 | 7.737 | -0.737 | 14.40 | 1.51 | 0.00, 0.00 |
| F16 | 2 | 0.940 0.477 0.891 | 7 | 7.747 | -0.747 | 14.52 | 1.51 | 0.00, 0.00 |
| F17 | 2 | 0.588 0.132 0.882 | 7 | 7.780 | -0.780 | 13.56 | 1.48 | 0.00, 0.00 |
| F18 | 2 | 0.557 0.771 0.649 | 7 | 7.752 | -0.752 | 13.67 | 1.48 | 0.00, 0.00 |
| F19 | 2 | 0.010 0.748 0.694 | 7 | 7.758 | -0.758 | 14.28 | 1.51 | 0.00, 0.00 |

For an error bar the charges were found again in r²SCAN+U with lighter settings: 500 eV, a 2×2×1 mesh, a grid of 64×96×200 points and no rVV10.

```
* Integrated atomic properties
# Integrable properties 1 to 4
# Id   cp   ncp   Name  Z   mult     Volume            Pop             Lap          electrons
  1    1    1      F    9   --   8.64755261E+01  9.64982693E+00 -5.82084734E-02  7.76354159E+00
  2    2    2      F    9   --   8.92744154E+01  1.03007017E+01  1.67510840E-01  7.75089853E+00
  3    3    3      F    9   --   9.92718295E+01  9.62051210E+00 -2.53387573E-02  7.74709555E+00
  4    4    4      F    9   --   1.05140008E+02  9.90335298E+00 -1.19149079E-01  7.77948115E+00
  5    5    5      F    9   --   1.05848442E+02  9.62916071E+00  6.98825193E-01  7.76498422E+00
  6    6    6      F    9   --   9.40136015E+01  9.78648819E+00  1.16341910E-01  7.75200215E+00
  7    7    7      F    9   --   1.02312308E+02  9.66199022E+00  5.70250028E-02  7.74919033E+00
  8    8    8      F    9   --   9.83154213E+01  9.64371485E+00 -1.26772211E-01  7.77591229E+00
  9    9    9      F    9   --   1.04370933E+02  9.62833567E+00 -1.18122459E-01  7.76584972E+00
  10   10   10     F    9   --   9.43195635E+01  9.66226779E+00 -9.51767930E-01  7.74634201E+00
  11   11   11     F    9   --   9.29879298E+01  9.66421783E+00  2.45591964E-01  7.77907573E+00
  12   12   12     F    9   --   9.67304406E+01  9.74899080E+00  9.30228175E-01  7.74997522E+00
  13   13   13     F    9   --   9.54109988E+01  9.64907504E+00  1.53197734E-01  7.74713534E+00
  14   14   14     F    9   --   9.22230831E+01  1.00970808E+01 -2.63953293E-01  7.75533918E+00
  15   15   15     F    9   --   9.75040593E+01  1.05661892E+01 -5.84170013E-02  7.73779276E+00
  16   16   16     F    9   --   9.81506178E+01  9.81409594E+00 -1.14487314E-01  7.74796306E+00
  17   17   17     F    9   --   9.16816858E+01  9.63634554E+00 -1.80335329E-01  7.78118222E+00
  18   18   18     F    9   --   9.21695705E+01  9.82223747E+00  1.25100524E-01  7.75243449E+00
  19   19   19     F    9   --   9.62903737E+01  9.75219809E+00  6.12583824E-02  7.75824605E+00
  20   20   15     F    9   --   9.75040593E+01  1.05661892E+01 -5.84170012E-02  7.73779276E+00
  21   21   16     F    9   --   9.81506178E+01  9.81409594E+00 -1.14487314E-01  7.74796306E+00
  22   22   7      F    9   --   1.02312308E+02  9.66199022E+00  5.70250029E-02  7.74919033E+00
  23   23   8      F    9   --   9.83154213E+01  9.64371485E+00 -1.26772211E-01  7.77591229E+00
  24   24   9      F    9   --   1.04370933E+02  9.62833567E+00 -1.18122459E-01  7.76584972E+00
  25   25   6      F    9   --   9.40136015E+01  9.78648819E+00  1.16341910E-01  7.75200215E+00
  26   26   3      F    9   --   9.92718295E+01  9.62051210E+00 -2.53387573E-02  7.74709555E+00
  27   27   1      F    9   --   8.64755261E+01  9.64982693E+00 -5.82084733E-02  7.76354159E+00
  28   28   5      F    9   --   1.05848442E+02  9.62916071E+00  6.98825193E-01  7.76498422E+00
  29   29   10     F    9   --   9.43195635E+01  9.66226779E+00 -9.51767931E-01  7.74634201E+00
  30   30   17     F    9   --   9.16816858E+01  9.63634554E+00 -1.80335329E-01  7.78118222E+00
  31   31   12     F    9   --   9.67304406E+01  9.74899080E+00  9.30228175E-01  7.74997522E+00
  32   32   13     F    9   --   9.54109988E+01  9.64907504E+00  1.53197734E-01  7.74713534E+00
  33   33   4      F    9   --   1.05140008E+02  9.90335298E+00 -1.19149079E-01  7.77948115E+00
  34   34   14     F    9   --   9.22230831E+01  1.00970808E+01 -2.63953293E-01  7.75533918E+00
  35   35   2      F    9   --   8.92744154E+01  1.03007017E+01  1.67510840E-01  7.75089853E+00
  36   36   11     F    9   --   9.29879298E+01  9.66421783E+00  2.45591964E-01  7.77907573E+00
  37   37   19     F    9   --   9.62903737E+01  9.75219809E+00  6.12583824E-02  7.75824605E+00
  38   38   18     F    9   --   9.21695705E+01  9.82223747E+00  1.25100524E-01  7.75243449E+00
  39   39   20     Ge   32  --   1.32902278E+02  3.03816459E+01 -9.20022241E-02  1.24495757E+01
  40   40   21     Ge   32  --   3.69029265E+01  2.78265206E+01  5.23502087E-01  1.11763628E+01
  41   41   22     Ge   32  --   3.69928202E+01  2.87379641E+01  4.16342272E-01  1.11923285E+01
  42   42   20     Ge   32  --   1.32902278E+02  3.03816459E+01 -9.20022237E-02  1.24495757E+01
  43   43   21     Ge   32  --   3.69029265E+01  2.78265206E+01  5.23502087E-01  1.11763628E+01
  44   44   22     Ge   32  --   3.69928202E+01  2.87379641E+01  4.16342272E-01  1.11923285E+01
  45   45   23     La   57  --   1.25828846E+02  4.96944404E+01  1.43442829E-01  8.57695142E+00
  46   46   23     La   57  --   1.25828846E+02  4.96944404E+01  1.43442829E-01  8.57695142E+00
  47   47   24     Yb   70  --   7.92799198E+01  7.34161450E+01 -1.71024028E+00  2.15918698E+01
  48   48   25     Yb   70  --   7.83588336E+01  6.27179617E+01  1.80427441E-01  2.16084774E+01
  49   49   24     Yb   70  --   7.92799198E+01  7.34161450E+01 -1.71024028E+00  2.15918698E+01
  50   50   25     Yb   70  --   7.83588336E+01  6.27179617E+01  1.80427441E-01  2.16084774E+01
------------------------------------------------------------------------------------------------
  Sum                            4.64551286E+03  9.18022919E+02 -2.31911157E-11  4.68000015E+02
```

critic2 took 3.3 s, reading the grids included, with 16 threads (AMD EPYC).

Then they were found with those settings in the hybrid HSE06, with no U.

```
       N       E                     dE             d eps       ncg     rms          rms(c)
DAV:   1    -0.349548545816E+03   -0.34955E+03   -0.32182E+00  6600   0.941E+01    0.165E+01
DAV:   2    -0.349986261111E+03   -0.43772E+00   -0.43659E+00  8160   0.135E+01    0.330E+01
DAV:   3    -0.350065889127E+03   -0.79628E-01   -0.74986E-01  7536   0.108E+01    0.257E+01
DAV:   4    -0.350080899557E+03   -0.15010E-01   -0.21878E-01  7088   0.581E+00    0.191E+01
DAV:   5    -0.350097139555E+03   -0.16240E-01   -0.18871E-01  7080   0.335E+00    0.181E+01
DAV:   6    -0.350100161832E+03   -0.30223E-02   -0.56862E-02  6792   0.141E+00    0.121E+01
DAV:   7    -0.350099007163E+03    0.11547E-02   -0.24442E-03  3296   0.181E+00    0.909E+00
DAV:   8    -0.350098166634E+03    0.84053E-03   -0.15515E-03  3152   0.116E+00    0.682E+00
DAV:   9    -0.350097900344E+03    0.26629E-03   -0.31876E-03  3632   0.851E-01    0.521E+00
DAV:  10    -0.350098274856E+03   -0.37451E-03   -0.68484E-03  4776   0.589E-01    0.400E+00
DAV:  11    -0.350098501778E+03   -0.22692E-03   -0.32273E-03  3600   0.553E-01    0.283E+00
DAV:  12    -0.350098543879E+03   -0.42101E-04   -0.84504E-04  2824   0.497E-01    0.210E+00
DAV:  13    -0.350098610630E+03   -0.66751E-04   -0.92094E-04  2640   0.426E-01    0.155E+00
DAV:  14    -0.350098697318E+03   -0.86688E-04   -0.92469E-04  2528   0.412E-01
   1 F= -.35009870E+03 E0= -.35009870E+03  d E =-.808510E-12  mag=    -0.0000
```

```
* Integrated atomic properties
# Integrable properties 1 to 4
# Id   cp   ncp   Name  Z   mult     Volume            Pop             Lap          electrons
  1    1    1      F    9   --   8.65044761E+01  9.65665222E+00 -1.36975129E-02  7.77016530E+00
  2    2    2      F    9   --   8.93163372E+01  1.03062629E+01  1.42690500E-01  7.75649563E+00
  3    3    3      F    9   --   9.94192778E+01  9.62826207E+00 -3.44711890E-02  7.75450910E+00
  4    4    4      F    9   --   1.05454439E+02  9.91728412E+00 -1.21991789E-01  7.79329545E+00
  5    5    5      F    9   --   1.06000446E+02  9.64046634E+00  3.84504761E-01  7.77593446E+00
  6    6    6      F    9   --   9.42984264E+01  9.80034530E+00  1.36519644E-02  7.76548313E+00
  7    7    7      F    9   --   1.02487108E+02  9.66954742E+00  7.81700687E-02  7.75644584E+00
  8    8    8      F    9   --   9.86344295E+01  9.65874225E+00 -1.51130919E-01  7.79063120E+00
  9    9    9      F    9   --   1.04693177E+02  9.64034443E+00 -6.09372781E-02  7.77751626E+00
  10   10   10     F    9   --   9.44502259E+01  9.66897594E+00 -6.40362910E-01  7.75295520E+00
  11   11   11     F    9   --   9.31029746E+01  9.67482616E+00  1.50736415E-01  7.78958536E+00
  12   12   12     F    9   --   9.66917315E+01  9.75468356E+00  9.72433816E-01  7.75536093E+00
  13   13   13     F    9   --   9.55871607E+01  9.65532015E+00  1.83880852E-01  7.75308899E+00
  14   14   14     F    9   --   9.22758993E+01  1.01031940E+01 -2.63111198E-01  7.76150863E+00
  15   15   15     F    9   --   9.76449819E+01  1.05716538E+01 -3.84561031E-02  7.74342784E+00
  16   16   16     F    9   --   9.82974549E+01  9.82061040E+00 -1.34189275E-01  7.75433066E+00
  17   17   17     F    9   --   9.17887497E+01  9.64598598E+00 -1.84811155E-01  7.79071338E+00
  18   18   18     F    9   --   9.23696619E+01  9.83133307E+00  1.22493260E-01  7.76137054E+00
  19   19   19     F    9   --   9.64525328E+01  9.76012318E+00  5.66852406E-02  7.76608436E+00
  20   20   15     F    9   --   9.76450429E+01  1.05716529E+01 -3.84627553E-02  7.74342794E+00
  21   21   16     F    9   --   9.82974474E+01  9.82061030E+00 -1.34184780E-01  7.75433026E+00
  22   22   7      F    9   --   1.02487092E+02  9.66954736E+00  7.81423658E-02  7.75644620E+00
  23   23   8      F    9   --   9.86344198E+01  9.65874264E+00 -1.51128855E-01  7.79063072E+00
  24   24   9      F    9   --   1.04693153E+02  9.64034339E+00 -6.09408418E-02  7.77751653E+00
  25   25   6      F    9   --   9.42983889E+01  9.80034412E+00  1.36401969E-02  7.76548221E+00
  26   26   3      F    9   --   9.94192624E+01  9.62826261E+00 -3.44709256E-02  7.75450960E+00
  27   27   1      F    9   --   8.65044802E+01  9.65665284E+00 -1.36749437E-02  7.77016506E+00
  28   28   5      F    9   --   1.06000424E+02  9.64046683E+00  3.84450008E-01  7.77593436E+00
  29   29   10     F    9   --   9.44502116E+01  9.66897548E+00 -6.40326661E-01  7.75295498E+00
  30   30   17     F    9   --   9.17886359E+01  9.64598303E+00 -1.84832232E-01  7.79071076E+00
  31   31   12     F    9   --   9.66917501E+01  9.75468455E+00  9.72400155E-01  7.75536070E+00
  32   32   13     F    9   --   9.55871570E+01  9.65532097E+00  1.83884487E-01  7.75308857E+00
  33   33   4      F    9   --   1.05454435E+02  9.91728350E+00 -1.21976244E-01  7.79329500E+00
  34   34   14     F    9   --   9.22759049E+01  1.01031953E+01 -2.63101287E-01  7.76150882E+00
  35   35   2      F    9   --   8.93163182E+01  1.03062628E+01  1.42691616E-01  7.75649498E+00
  36   36   11     F    9   --   9.31029947E+01  9.67482556E+00  1.50741213E-01  7.78958492E+00
  37   37   19     F    9   --   9.64525419E+01  9.76012306E+00  5.66830464E-02  7.76608493E+00
  38   38   18     F    9   --   9.23696831E+01  9.83133308E+00  1.22515863E-01  7.76137171E+00
  39   39   20     Ge   32  --   1.32158088E+02  3.03527411E+01  2.56508724E-02  1.24213256E+01
  40   40   21     Ge   32  --   3.65663746E+01  2.78087516E+01  4.82345511E-01  1.11583702E+01
  41   41   22     Ge   32  --   3.66428017E+01  2.87191663E+01  3.71093349E-01  1.11733418E+01
  42   42   20     Ge   32  --   1.32158132E+02  3.03527402E+01  2.56580742E-02  1.24213263E+01
  43   43   21     Ge   32  --   3.65663783E+01  2.78087489E+01  4.82342928E-01  1.11583704E+01
  44   44   22     Ge   32  --   3.66427749E+01  2.87191701E+01  3.71091629E-01  1.11733395E+01
  45   45   23     La   57  --   1.24761247E+02  4.96510107E+01  2.06749368E-01  8.53437804E+00
  46   46   23     La   57  --   1.24761328E+02  4.96510082E+01  2.06730604E-01  8.53437866E+00
  47   47   24     Yb   70  --   7.90052646E+01  7.33863074E+01 -1.72253108E+00  2.15636966E+01
  48   48   25     Yb   70  --   7.80898916E+01  6.26880671E+01  1.72517363E-01  2.15799636E+01
  49   49   24     Yb   70  --   7.90052128E+01  7.33864033E+01 -1.72252180E+00  2.15636978E+01
  50   50   25     Yb   70  --   7.80900039E+01  6.26882559E+01  1.72497268E-01  2.15799702E+01
  51    --   --    ??   --  --   6.32674114E-02  2.74042889E-05  2.11946078E-03  2.75779220E-05
  52    --   --    ??   --  --   6.32667324E-02  2.74039487E-05  2.11947534E-03  2.75777686E-05
------------------------------------------------------------------------------------------------
  Sum                            4.64551286E+03  9.18021649E+02 -1.00191661E-11  4.68000014E+02
```

The error bar is the root of the sum of the squares of the two changes in each element's mean. It covers the settings and the choice between these two functionals, and not the choice of how to divide space.

| Element | First run (e) | Lighter settings (e) | HSE06 (e) | ± |
| --- | --- | --- | --- | --- |
| La | +2.421 | +2.423 | +2.466 | 0.043 |
| Yb | +2.398 | +2.400 | +2.428 | 0.028 |
| Ge | +2.394 | +2.394 | +2.416 | 0.022 |
| F | -0.758 | -0.758 | -0.767 | 0.009 |

Hirshfeld's rule divides space otherwise. It shares the density at each point among the atoms in proportion to their free, neutral densities, and usually gives smaller charges. Here it was applied to the smooth valence density of the first run.

```
* Integrated atomic properties
# Integrable properties 1 to 4
# Id   cp   ncp   Name  Z   mult     Volume            Pop             Lap          electrons
  1    1    1      F    9   --   5.80170593E+01  9.37198013E+00 -2.35343536E+00  7.18770920E+00
  2    2    2      F    9   --   6.00955918E+01  9.09521064E+00 -2.21750577E+00  7.19718825E+00
  3    3    3      F    9   --   6.45322054E+01  9.11654057E+00 -2.26267743E+00  7.19314767E+00
  4    4    4      F    9   --   6.46791339E+01  9.33278358E+00 -2.16078006E+00  7.27586033E+00
  5    5    5      F    9   --   6.73984103E+01  9.23248714E+00 -2.14165535E+00  7.23194863E+00
  6    6    6      F    9   --   6.29889507E+01  9.17971489E+00 -2.26865233E+00  7.20174320E+00
  7    7    7      F    9   --   6.52670219E+01  9.19894571E+00 -2.27151383E+00  7.19174684E+00
  8    8    8      F    9   --   6.30626274E+01  9.21800755E+00 -2.16213010E+00  7.27360194E+00
  9    9    9      F    9   --   6.65407722E+01  9.25667356E+00 -2.15931041E+00  7.23190642E+00
  10   10   10     F    9   --   6.36301319E+01  9.09576276E+00 -2.17194174E+00  7.19626261E+00
  11   11   11     F    9   --   6.25426592E+01  9.22549325E+00 -1.97759043E+00  7.30024021E+00
  12   12   12     F    9   --   6.45335421E+01  9.16729920E+00 -2.11913416E+00  7.21705297E+00
  13   13   13     F    9   --   6.35868951E+01  9.25134640E+00 -2.16527452E+00  7.20103428E+00
  14   14   14     F    9   --   6.16941398E+01  9.20266792E+00 -2.21776983E+00  7.20267208E+00
  15   15   15     F    9   --   6.54875951E+01  9.13133958E+00 -2.10495790E+00  7.19884852E+00
  16   16   16     F    9   --   6.48158163E+01  9.22374846E+00 -2.18757129E+00  7.19885163E+00
  17   17   17     F    9   --   6.20142421E+01  9.36559030E+00 -1.97882571E+00  7.30194462E+00
  18   18   18     F    9   --   6.28219777E+01  9.13574015E+00 -2.26720839E+00  7.19685353E+00
  19   19   19     F    9   --   6.29742859E+01  9.16230384E+00 -2.30136786E+00  7.19507779E+00
  20   20   15     F    9   --   6.54875951E+01  9.13163991E+00 -2.10431896E+00  7.19913445E+00
  21   21   16     F    9   --   6.48158163E+01  9.22367974E+00 -2.18752163E+00  7.19880348E+00
  22   22   7      F    9   --   6.52670219E+01  9.19899440E+00 -2.27150580E+00  7.19178059E+00
  23   23   8      F    9   --   6.30626274E+01  9.21802994E+00 -2.16218445E+00  7.27362490E+00
  24   24   9      F    9   --   6.65407722E+01  9.25658474E+00 -2.16005918E+00  7.23183247E+00
  25   25   6      F    9   --   6.29889507E+01  9.17971596E+00 -2.26868497E+00  7.20173852E+00
  26   26   3      F    9   --   6.45322054E+01  9.11657519E+00 -2.26268298E+00  7.19316469E+00
  27   27   1      F    9   --   5.80170593E+01  9.37193417E+00 -2.35356522E+00  7.18769288E+00
  28   28   5      F    9   --   6.73984103E+01  9.23273106E+00 -2.14141252E+00  7.23220828E+00
  29   29   10     F    9   --   6.36301319E+01  9.09572803E+00 -2.17180834E+00  7.19625696E+00
  30   30   17     F    9   --   6.20142421E+01  9.36563859E+00 -1.97874931E+00  7.30199014E+00
  31   31   12     F    9   --   6.45335421E+01  9.16696972E+00 -2.12104989E+00  7.21670896E+00
  32   32   13     F    9   --   6.35868951E+01  9.25143728E+00 -2.16511010E+00  7.20110530E+00
  33   33   4      F    9   --   6.46791339E+01  9.33275206E+00 -2.16073245E+00  7.27585888E+00
  34   34   14     F    9   --   6.16941398E+01  9.20236180E+00 -2.21882644E+00  7.20236401E+00
  35   35   2      F    9   --   6.00955918E+01  9.09527221E+00 -2.21734718E+00  7.19726784E+00
  36   36   11     F    9   --   6.25426592E+01  9.22565532E+00 -1.97732873E+00  7.30041939E+00
  37   37   19     F    9   --   6.29742859E+01  9.16231599E+00 -2.30136659E+00  7.19508516E+00
  38   38   18     F    9   --   6.28219777E+01  9.13572051E+00 -2.26723382E+00  7.19682111E+00
  39   39   20     Ge   32  --   1.96192492E+02  3.14193718E+01  4.24676397E+00  1.34905898E+01
  40   40   21     Ge   32  --   1.30826771E+02  3.32048231E+01  7.70247233E+00  1.32655274E+01
  41   41   22     Ge   32  --   1.25483310E+02  3.10545870E+01  7.58611932E+00  1.32805214E+01
  42   42   20     Ge   32  --   1.96192492E+02  3.14192838E+01  4.24681552E+00  1.34904957E+01
  43   43   21     Ge   32  --   1.30826771E+02  3.32047182E+01  7.70237399E+00  1.32654824E+01
  44   44   22     Ge   32  --   1.25483310E+02  3.10545111E+01  7.58613266E+00  1.32804720E+01
  45   45   23     La   57  --   2.77600314E+02  5.81910131E+01  8.33912609E+00  1.03883331E+01
  46   46   23     La   57  --   2.77600314E+02  5.81910029E+01  8.33910632E+00  1.03883135E+01
  47   47   24     Yb   70  --   1.98011414E+02  6.96480845E+01  6.88844667E+00  2.31875763E+01
  48   48   25     Yb   70  --   1.87959073E+02  6.42282224E+01  6.72689404E+00  2.31935825E+01
  49   49   24     Yb   70  --   1.98011414E+02  6.96482804E+01  6.88988861E+00  2.31880294E+01
  50   50   25     Yb   70  --   1.87959073E+02  6.42281828E+01  6.72665152E+00  2.31935308E+01
------------------------------------------------------------------------------------------------
  Sum                            4.64551286E+03  9.25419453E+02 -6.68899602E-10  4.68000003E+02
```

critic2 took 12.5 s, reading the grids included, with 16 threads (Intel(R) Xeon(R) Processor).

| Element | Valence | Mean N | Hirshfeld charge (e) | Bader charge (e) |
| --- | --- | --- | --- | --- |
| La | 11 | 10.388 | +0.612 | +2.421 |
| Yb | 24 | 23.191 | +0.809 | +2.398 |
| Ge | 14 | 13.346 | +0.654 | +2.394 |
| F | 7 | 7.221 | -0.221 | -0.758 |

The nominal charges are oxidation states that were assumed with the composition, and not calculated, so they need not be this structure's. Against them the mean Bader charges are La +2.42 for +3 (81%), Yb +2.40 for +2 (120%), Ge +2.39 for +4 (60%) and F -0.76 for -1 (76%).

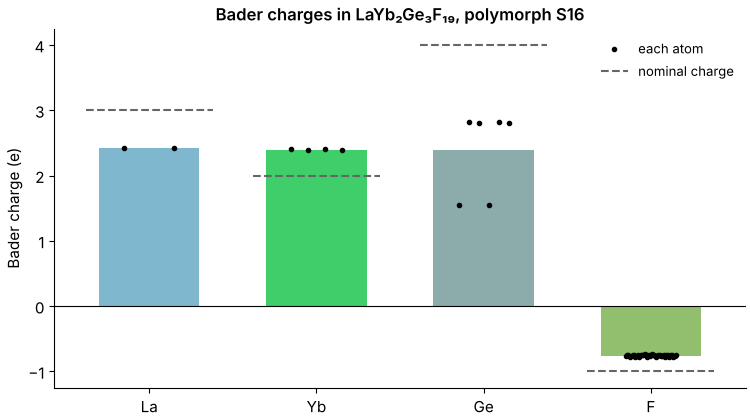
The Bader charge of each atom (dots) and each element's mean (bars), with the assumed nominal charges (dashed).

Neighbours are pairs with no third atom in the sphere that they span, and within 1.2 times either atom's nearest distance, with each distance scaled by the two covalent radii. A contact with under a fifth of the density of the densest one between the same elements is left out, as is one whose line dips twice. Along each pair's straight line the density of all electrons was interpolated, and its least value found. That lies close to the bond critical point of an unbent bond. It is low where closed shells touch, and higher where electrons are shared. Its place divides the distance into two radii.

| Pair | Distance (Å) | In the cell | Least density (e/Å³) | First radius (Å) | Second radius (Å) |
| --- | --- | --- | --- | --- | --- |
| Ge3–F15 | 1.771 | 2 | 0.936 | 0.85 | 0.92 |
| Ge3–F10 | 1.788 | 2 | 0.891 | 0.86 | 0.93 |
| Ge2–F2 | 1.802 | 2 | 0.856 | 0.86 | 0.94 |
| Ge2–F13 | 1.802 | 2 | 0.866 | 0.86 | 0.94 |
| Ge2–F12 | 1.804 | 2 | 0.848 | 0.87 | 0.94 |
| Ge2–F3 | 1.804 | 2 | 0.852 | 0.87 | 0.94 |
| Ge2–F7 | 1.806 | 2 | 0.850 | 0.87 | 0.94 |
| Ge3–F19 | 1.810 | 2 | 0.840 | 0.87 | 0.94 |
| Ge2–F16 | 1.815 | 2 | 0.828 | 0.87 | 0.94 |
| Ge3–F18 | 1.820 | 2 | 0.828 | 0.87 | 0.95 |
| Ge3–F1 | 1.822 | 2 | 0.820 | 0.87 | 0.95 |
| Ge3–F14 | 1.823 | 2 | 0.813 | 0.88 | 0.95 |
| Ge1–F6 | 1.868 | 2 | 0.730 | 0.90 | 0.97 |
| Ge1–F5 | 1.887 | 2 | 0.690 | 0.91 | 0.98 |
| Ge1–F9 | 1.888 | 2 | 0.685 | 0.91 | 0.98 |
| Yb1–F11 | 2.115 | 2 | 0.546 | 1.12 | 0.99 |
| Yb2–F17 | 2.131 | 2 | 0.521 | 1.13 | 1.00 |
| Yb2–F8 | 2.145 | 2 | 0.501 | 1.14 | 1.01 |
| Yb2–F4 | 2.152 | 2 | 0.491 | 1.14 | 1.01 |
| Yb1–F17 | 2.159 | 2 | 0.486 | 1.14 | 1.01 |
| Yb2–F11 | 2.165 | 2 | 0.480 | 1.15 | 1.02 |
| Yb1–F9 | 2.177 | 2 | 0.451 | 1.15 | 1.02 |
| Yb1–F5 | 2.199 | 2 | 0.426 | 1.17 | 1.03 |
| Yb2–F16 | 2.248 | 2 | 0.370 | 1.19 | 1.06 |
| Yb1–F14 | 2.267 | 2 | 0.348 | 1.20 | 1.07 |
| Yb1–F12 | 2.284 | 2 | 0.323 | 1.21 | 1.07 |
| Yb2–F2 | 2.311 | 2 | 0.304 | 1.22 | 1.09 |
| Yb2–F10 | 2.326 | 2 | 0.296 | 1.23 | 1.09 |
| Yb1–F13 | 2.394 | 2 | 0.248 | 1.27 | 1.13 |
| Yb1–F15 | 2.493 | 2 | 0.187 | 1.30 | 1.20 |
| Yb2–F1 | 2.557 | 2 | 0.157 | 1.33 | 1.23 |
| La–F4 | 2.273 | 2 | 0.490 | 1.25 | 1.02 |
| La–F8 | 2.305 | 2 | 0.459 | 1.27 | 1.04 |
| La–F6 | 2.372 | 2 | 0.387 | 1.30 | 1.07 |
| La–F3 | 2.415 | 2 | 0.332 | 1.33 | 1.09 |
| La–F19 | 2.461 | 2 | 0.298 | 1.35 | 1.11 |
| La–F18 | 2.468 | 2 | 0.309 | 1.36 | 1.11 |
| La–F7 | 2.481 | 2 | 0.281 | 1.36 | 1.12 |
| La–F1 | 2.731 | 2 | 0.162 | 1.50 | 1.23 |

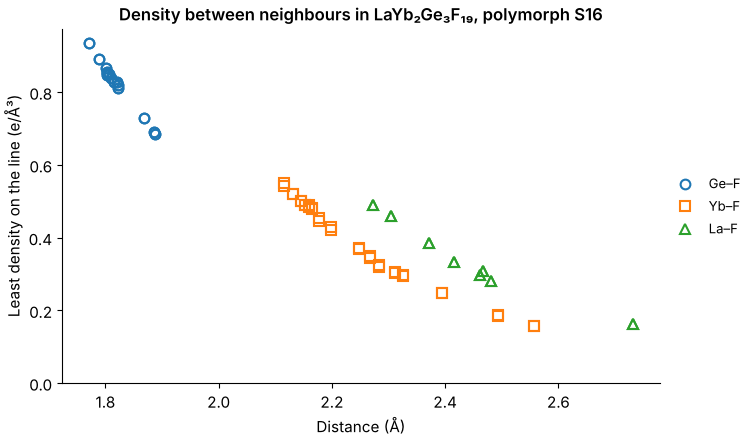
The least electron density on the straight line between each pair of neighbours, against their distance.

This is the density in e/Å³ along the densest contact of each pair of elements, against the share of the way from the first atom to the second.

| Share | Ge–F, 1.77 Å | Yb–F, 2.12 Å | La–F, 2.27 Å |
| --- | --- | --- | --- |
| 0.15 | 61.9 | 75.3 | 44.3 |
| 0.20 | 29.2 | 22 | 15.6 |
| 0.25 | 12.1 | 9.18 | 5.48 |
| 0.30 | 4.98 | 4.79 | 2.83 |
| 0.35 | 2.28 | 2.6 | 1.82 |
| 0.40 | 1.29 | 1.41 | 1.2 |
| 0.45 | 0.973 | 0.818 | 0.791 |
| 0.50 | 0.953 | 0.586 | 0.564 |
| 0.55 | 1.13 | 0.561 | 0.49 |
| 0.60 | 1.49 | 0.714 | 0.564 |
| 0.65 | 2.12 | 1.09 | 0.828 |
| 0.70 | 3.13 | 1.81 | 1.4 |
| 0.75 | 4.74 | 3.11 | 2.51 |
| 0.80 | 7.08 | 5.35 | 4.55 |
| 0.85 | 10.1 | 8.79 | 7.96 |

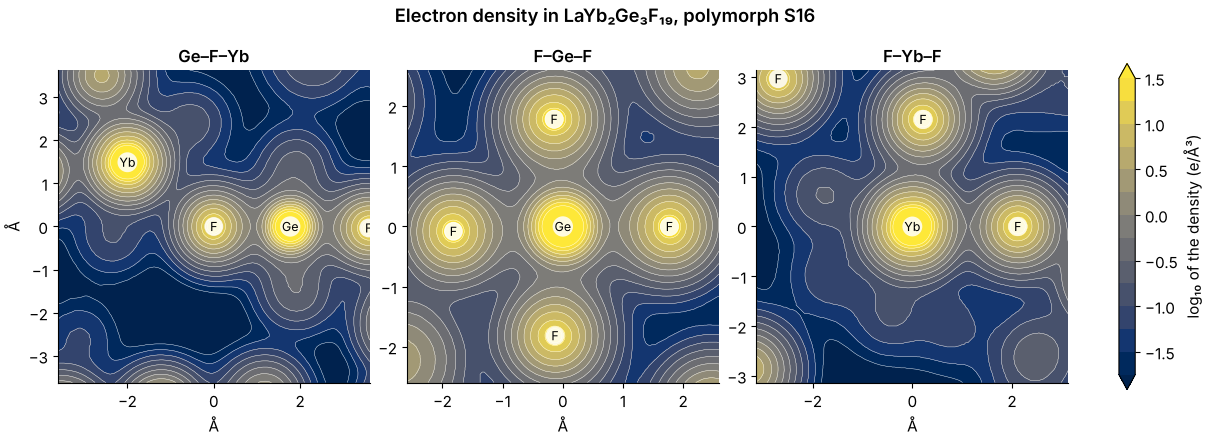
The density of all electrons in planes through Ge–F–Yb, F–Ge–F and F–Yb–F, with contours a quarter of a decade apart. Atoms within 0.35 Å of a plane are labelled.

The electron localisation function, ELF, is near 1 where electrons pair, 0.5 in a uniform gas, and near 0 between closed shells. It was found from the smooth valence orbitals, as the mean of the two spins', on a grid of 32×48×98 points, so it is only qualitative near a nucleus, and means nothing inside the cores. These are its values along the same lines.

| Share | Ge–F | Yb–F | La–F |
| --- | --- | --- | --- |
| 0.25 | 0.04 | 0.85 | 0.84 |
| 0.30 | 0.08 | 0.80 | 0.88 |
| 0.35 | 0.14 | 0.69 | 0.87 |
| 0.40 | 0.19 | 0.48 | 0.80 |
| 0.45 | 0.25 | 0.25 | 0.56 |
| 0.50 | 0.37 | 0.13 | 0.27 |
| 0.55 | 0.55 | 0.16 | 0.17 |
| 0.60 | 0.71 | 0.38 | 0.27 |
| 0.65 | 0.79 | 0.67 | 0.53 |
| 0.70 | 0.80 | 0.81 | 0.76 |
| 0.75 | 0.76 | 0.83 | 0.82 |

| Pair | Mean ELF where the density is least |
| --- | --- |
| Ge–F | 0.28 |
| Yb–F | 0.08 |
| La–F | 0.11 |

Its maxima above 0.6 that lie over 0.45 Å from every nucleus mark bonding pairs, lone pairs, or the closed outer shell of an anion or a cation. One this close to a heavy atom can lie inside its core. In a void with almost no density the function is unreliable. Those over 0.5 Å beyond the nearest atom's covalent radius aren't listed. This is the highest beside each site.

| Nearest site | ELF | Fractional position | Distance (Å) | Next nearest | Its distance (Å) |
| --- | --- | --- | --- | --- | --- |
| Ge1 | 0.95 | 0.219 0.021 0.673 | 1.43 | F19 | 2.48 |
| La | 0.92 | 0.562 0.500 0.133 | 0.81 | F8 | 2.04 |
| F16 | 0.86 | 0.875 0.521 0.908 | 0.55 | Ge2 | 2.02 |
| F15 | 0.86 | 0.875 0.792 0.857 | 0.53 | Ge3 | 2.01 |
| F10 | 0.86 | 0.281 0.042 0.194 | 0.54 | Ge3 | 2.07 |
| F13 | 0.86 | 0.219 0.292 0.010 | 0.55 | Ge2 | 1.99 |
| F2 | 0.86 | 0.375 0.479 0.837 | 0.56 | Ge2 | 2.03 |
| F18 | 0.86 | 0.625 0.771 0.622 | 0.57 | Ge3 | 2.09 |
| Yb1 | 0.86 | 0.719 0.958 0.429 | 0.52 | F5 | 1.82 |
| F14 | 0.86 | 0.344 0.833 0.776 | 0.57 | Ge3 | 2.09 |
| F7 | 0.86 | 0.906 0.625 0.551 | 0.54 | Ge2 | 1.96 |
| F3 | 0.86 | 0.531 0.604 0.010 | 0.56 | Ge2 | 2.03 |
| Yb2 | 0.86 | 0.281 0.250 0.276 | 0.51 | F8 | 1.83 |
| F19 | 0.86 | 0.094 0.792 0.704 | 0.58 | Ge3 | 2.10 |
| F6 | 0.86 | 0.219 0.250 0.520 | 0.55 | Ge1 | 2.07 |
| F1 | 0.86 | 0.594 0.604 0.786 | 0.54 | Ge3 | 1.96 |
| F5 | 0.85 | 0.594 0.938 0.531 | 0.55 | Ge1 | 2.19 |
| F12 | 0.85 | 0.312 0.708 0.898 | 0.58 | Ge2 | 1.98 |
| F9 | 0.85 | 0.906 0.917 0.980 | 0.55 | Ge1 | 2.14 |
| F17 | 0.85 | 0.344 0.083 0.388 | 0.55 | Yb1 | 2.32 |
| F8 | 0.85 | 0.531 0.229 0.184 | 0.56 | F10 | 2.34 |
| F11 | 0.85 | 0.156 0.208 0.827 | 0.55 | Yb1 | 2.27 |
| F4 | 0.84 | 0.969 0.312 0.194 | 0.55 | Yb2 | 2.32 |

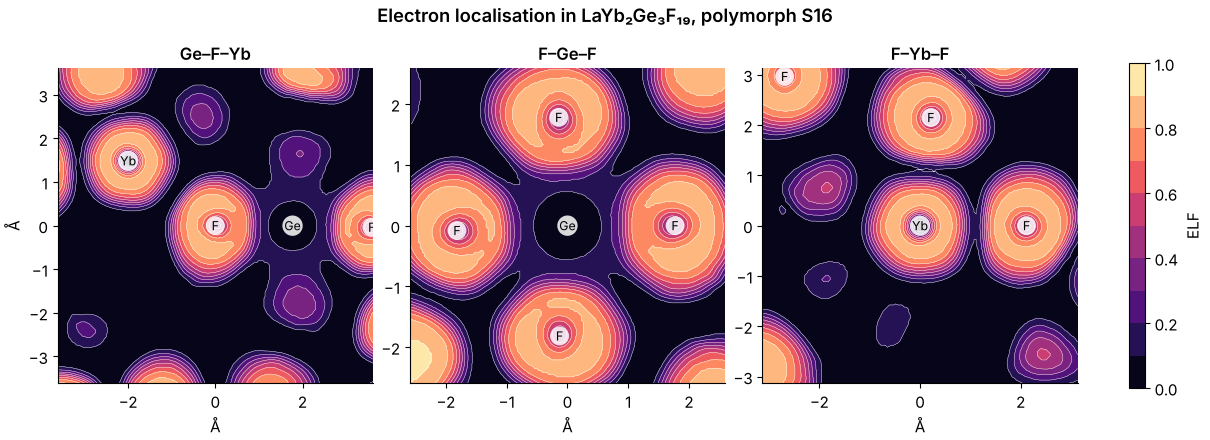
The electron localisation function of the valence electrons in planes through Ge–F–Yb, F–Ge–F and F–Yb–F. Atoms within 0.35 Å of a plane are labelled, and values inside their cores mean nothing. Any specks or ragged edges where the density is low are numerical noise.

VASP averages an electron's electrostatic energy in the smooth density over a small sphere round each nucleus. Between atoms of one element, a lower energy tends to bind the core electrons more tightly. It isn't a core level, which also feels exchange and correlation, and the true shape of the atom's own shells inside its sphere. So calculated core levels can split by more or less. These are VASP's values in eV, with the atoms in order of atomic number.

```
 average (electrostatic) potential at core
       1-120.8482       2-120.7116       3-120.7644       4-119.7542       5-120.2440
       6-120.2116       7-120.7367       8-119.7746       9-120.2751      10-120.7849
      11-119.5992      12-120.6096      13-120.4856      14-120.8413      15-120.5845
      16-120.9163      17-119.5938      18-120.7579      19-120.8305      20-120.5839
      21-120.9181      22-120.7356      23-119.7758      24-120.2783      25-120.2136
      26-120.7645      27-120.8492      28-120.2443      29-120.7840      30-119.5897
      31-120.6145      32-120.4876      33-119.7534      34-120.8452      35-120.7121
      36-119.5962      37-120.8317      38-120.7608      39 -36.8215      40 -38.6916
      41 -38.7271      42 -36.8232      43 -38.6928      44 -38.7284      45-135.4790
      46-135.4799      47 -79.3304      48 -79.1240      49 -79.3292      50 -79.1246
```

| Site | Energy at the core (eV) | Below the element's mean (eV) | Madelung potential of the Bader charges (V) | Of the nominal charges (V) |
| --- | --- | --- | --- | --- |
| La | -135.479 | 0.00 | -20.06 | -24.04 |
| Yb1 | -79.330 | +0.10 | -23.15 | -24.49 |
| Yb2 | -79.124 | -0.10 | -22.20 | -24.66 |
| Ge1 | -36.822 | -1.26 | -16.81 | -31.03 |
| Ge2 | -38.692 | +0.61 | -29.44 | -42.04 |
| Ge3 | -38.728 | +0.65 | -27.94 | -39.08 |
| F1 | -120.849 | +0.41 | +11.11 | +12.96 |
| F2 | -120.712 | +0.27 | +10.32 | +10.10 |
| F3 | -120.764 | +0.33 | +9.81 | +13.96 |
| F4 | -119.754 | -0.68 | +9.19 | +9.92 |
| F5 | -120.244 | -0.19 | +7.07 | +14.30 |
| F6 | -120.213 | -0.23 | +6.95 | +15.27 |
| F7 | -120.736 | +0.30 | +9.85 | +14.64 |
| F8 | -119.775 | -0.66 | +9.17 | +11.04 |
| F9 | -120.277 | -0.16 | +7.19 | +13.50 |
| F10 | -120.784 | +0.35 | +11.06 | +15.16 |
| F11 | -119.598 | -0.84 | +9.40 | +6.03 |
| F12 | -120.612 | +0.17 | +9.59 | +11.13 |
| F13 | -120.487 | +0.05 | +9.27 | +11.42 |
| F14 | -120.843 | +0.40 | +11.15 | +12.80 |
| F15 | -120.584 | +0.15 | +9.83 | +11.07 |
| F16 | -120.917 | +0.48 | +10.25 | +10.54 |
| F17 | -119.592 | -0.85 | +8.77 | +5.61 |
| F18 | -120.759 | +0.32 | +11.05 | +18.21 |
| F19 | -120.831 | +0.39 | +11.38 | +17.04 |

The Madelung potentials are Ewald sums over point charges at the other nuclei. A higher one binds electrons more tightly, but it leaves out the atom's own charge and the shapes of its neighbours, so it need not follow small shifts. Their energy, E = ½ Σ qV, is -9.66 eV per atom with the Bader charges and -17.07 with the nominal ones.

## Thermal expansion and heat capacity of polymorph S16

The phonons here are calculated in the learned interatomic potential that was used for the structure search.

A harmonic crystal doesn't expand. A real one does because its frequencies change with strain, so that straining it can lower the phonons' free energy at the cost of some elastic energy. Two routes are taken. The first expands to first order about the static structure, which gives every direction. The second finds the least of the free energy over several volumes, which also gives the bulk modulus against temperature, but it keeps the static shape of the cell at each volume. Neither includes the change of frequency that the phonons' own amplitudes bring.

### Polymorph S16

The structure (Pc, 50 atoms) was taken from DFT and relaxed again in the learned potential, since phonons need a structure at rest in the forces that are used. Its volume went from 13.768 to 14.000 Å³ per atom, a change of 1.7%, and the furthest that an atom moved within the cell was 0.146 Å. The conventional cell is then a = 7.869, b = 5.375 and c = 16.620 Å, with α = 90.0°, β = 95.3° and γ = 90.0°.

The force constants come from moving each of the 50 atoms of the primitive cell by ±0.02 Å along three axes, in a supercell of 3100 atoms whose shortest repeat is 37.0 Å. On a mesh of 12×8×4 wave vectors, which avoids Γ, the frequencies reach 20.70 THz and average 8.77 THz. The lowest is 0.17 THz, so none is imaginary.

The mesh's modes are spread as follows, per atom of the crystal. Each mode is divided among the elements by their shares of its kinetic energy.

| Frequency (THz) | All | F | Ge | La | Yb |
| --- | --- | --- | --- | --- | --- |
| 0.00 to 0.69 | 0.0060 | 0.0022 | 0.0013 | 0.0008 | 0.0018 |
| 0.69 to 1.38 | 0.0539 | 0.0228 | 0.0109 | 0.0063 | 0.0139 |
| 1.38 to 2.07 | 0.1278 | 0.0544 | 0.0216 | 0.0158 | 0.0359 |
| 2.07 to 2.76 | 0.1655 | 0.0853 | 0.0274 | 0.0185 | 0.0344 |
| 2.76 to 3.45 | 0.1920 | 0.1187 | 0.0318 | 0.0119 | 0.0296 |
| 3.45 to 4.14 | 0.1862 | 0.1180 | 0.0259 | 0.0109 | 0.0314 |
| 4.14 to 4.83 | 0.1525 | 0.1030 | 0.0189 | 0.0117 | 0.0189 |
| 4.83 to 5.52 | 0.1718 | 0.1163 | 0.0209 | 0.0144 | 0.0202 |
| 5.52 to 6.21 | 0.1369 | 0.1071 | 0.0108 | 0.0091 | 0.0100 |
| 6.21 to 6.90 | 0.1403 | 0.1156 | 0.0104 | 0.0042 | 0.0101 |
| 6.90 to 7.59 | 0.1963 | 0.1679 | 0.0120 | 0.0035 | 0.0128 |
| 7.59 to 8.28 | 0.0786 | 0.0678 | 0.0045 | 0.0013 | 0.0051 |
| 8.28 to 8.97 | 0.1080 | 0.0932 | 0.0046 | 0.0046 | 0.0056 |
| 8.97 to 9.66 | 0.0705 | 0.0667 | 0.0026 | 0.0007 | 0.0005 |
| 9.66 to 10.35 | 0.1360 | 0.1176 | 0.0171 | 0.0006 | 0.0008 |
| 10.35 to 11.04 | 0.1704 | 0.1333 | 0.0335 | 0.0019 | 0.0018 |
| 11.04 to 11.73 | 0.1072 | 0.0810 | 0.0236 | 0.0014 | 0.0011 |
| 11.73 to 12.42 | 0.0600 | 0.0505 | 0.0079 | 0.0008 | 0.0008 |
| 12.42 to 13.11 | 0.0646 | 0.0601 | 0.0023 | 0.0004 | 0.0018 |
| 13.11 to 13.80 | 0.0581 | 0.0533 | 0.0037 | 0.0002 | 0.0009 |
| 13.80 to 14.49 | 0.1231 | 0.1189 | 0.0031 | 0.0002 | 0.0009 |
| 14.49 to 15.18 | 0.0550 | 0.0531 | 0.0013 | 0.0002 | 0.0004 |
| 15.18 to 15.87 | 0.0348 | 0.0327 | 0.0017 | 0.0001 | 0.0003 |
| 15.87 to 16.56 | 0.0381 | 0.0354 | 0.0024 | 0.0001 | 0.0003 |
| 16.56 to 17.25 | 0.0403 | 0.0353 | 0.0048 | 0.0001 | 0.0001 |
| 17.25 to 17.94 | 0.0494 | 0.0394 | 0.0098 | 0.0000 | 0.0001 |
| 17.94 to 18.63 | 0.0732 | 0.0567 | 0.0165 | 0.0000 | 0.0001 |
| 18.63 to 19.32 | 0.0480 | 0.0377 | 0.0101 | 0.0001 | 0.0001 |
| 19.32 to 20.01 | 0.0682 | 0.0591 | 0.0088 | 0.0001 | 0.0002 |
| 20.01 to 20.70 | 0.0871 | 0.0770 | 0.0097 | 0.0002 | 0.0002 |

#### Heat capacity and entropy

With x = hν/kT, a mode adds k·x²eˣ/(eˣ − 1)² to the heat capacity, k[x/(eˣ − 1) − ln(1 − e⁻ˣ)] to the entropy, and hν/2 + kT ln(1 − e⁻ˣ) to the free energy. These are averaged over the mesh, and given per atom. The mean square frequency is 105.73 THz², which corresponds to a Debye temperature of (h/k)·√(5⟨ν²⟩/3) = 637 K.

| T (K) | Free energy (meV) | Energy (meV) | Entropy (k) | Cv (k) | Cv (J/(g K)) |
| --- | --- | --- | --- | --- | --- |
| 0 | 54.39 | 54.39 | 0.0000 | 0.0000 | 0.0000 |
| 30 | 54.31 | 54.57 | 0.1011 | 0.2324 | 0.0454 |
| 40 | 54.19 | 54.84 | 0.1886 | 0.3847 | 0.0752 |
| 50 | 53.98 | 55.24 | 0.2911 | 0.5397 | 0.1055 |
| 75 | 53.05 | 56.80 | 0.5805 | 0.9058 | 0.1770 |
| 100 | 51.47 | 59.11 | 0.8861 | 1.2257 | 0.2395 |
| 125 | 49.23 | 62.05 | 1.1897 | 1.4981 | 0.2927 |
| 150 | 46.35 | 65.53 | 1.4837 | 1.7268 | 0.3374 |
| 200 | 38.76 | 73.77 | 2.0313 | 2.0747 | 0.4054 |
| 250 | 28.93 | 83.25 | 2.5214 | 2.3124 | 0.4518 |
| 300 | 17.11 | 93.59 | 2.9584 | 2.4760 | 0.4838 |
| 350 | 3.50 | 104.52 | 3.3492 | 2.5907 | 0.5062 |
| 400 | −11.70 | 115.87 | 3.7008 | 2.6732 | 0.5223 |
| 450 | −28.34 | 127.52 | 4.0194 | 2.7340 | 0.5342 |
| 500 | −46.29 | 139.40 | 4.3099 | 2.7797 | 0.5431 |
| 600 | −85.70 | 163.65 | 4.8227 | 2.8424 | 0.5554 |
| 700 | −129.21 | 188.33 | 5.2641 | 2.8821 | 0.5631 |
| 800 | −176.27 | 213.29 | 5.6508 | 2.9086 | 0.5683 |
| 900 | −226.47 | 238.43 | 5.9945 | 2.9272 | 0.5719 |
| 1000 | −279.48 | 263.72 | 6.3036 | 2.9407 | 0.5746 |

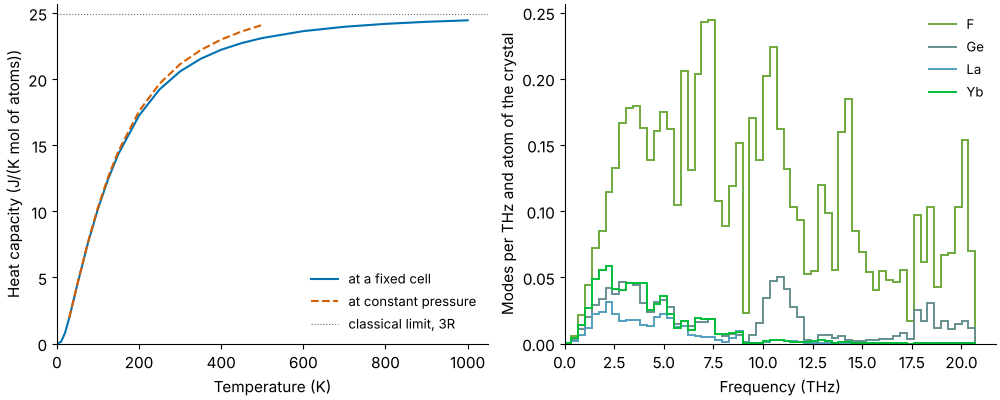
The lattice's heat capacity in S16 (left), and the density of the phonons from which it comes, divided among the elements by their shares of each mode's kinetic energy (right). The curve at constant pressure ends before the strain from warming passes 1.7% in the mean or 3% in one direction.

#### Stiffness

The cell was strained by ±0.6% in each of the six Voigt directions, with shears as engineering strains, and its atoms were relaxed each time. x, y and z are the Cartesian axes in which the conventional cell's unit vectors are a = (−1.000, 0.000, 0.000), b = (0.000, 1.000, 0.000), c = (0.092, 0.000, −0.996). Stresses are in GPa, and positive in tension.

| Strain | xx | yy | zz | yz | xz | xy | Energy (meV/atom) | Largest shift (Å) |
| --- | --- | --- | --- | --- | --- | --- | --- | --- |
| +xx | 0.545 | 0.187 | 0.185 | 0.000 | 0.033 | 0.000 | 0.145 | 0.023 |
| −xx | −0.597 | −0.190 | −0.191 | 0.000 | −0.036 | 0.000 | 0.154 | 0.022 |
| +yy | 0.203 | 0.217 | 0.032 | 0.000 | −0.041 | 0.000 | 0.068 | 0.099 |
| −yy | −0.183 | −0.346 | −0.129 | 0.000 | 0.033 | 0.000 | 0.092 | 0.043 |
| +zz | 0.193 | 0.052 | 0.192 | 0.000 | −0.025 | 0.000 | 0.055 | 0.054 |
| −zz | −0.187 | −0.127 | −0.253 | 0.000 | 0.018 | 0.000 | 0.068 | 0.029 |
| +yz | 0.000 | −0.009 | −0.008 | 0.249 | 0.000 | −0.027 | 0.065 | 0.024 |
| −yz | 0.000 | −0.009 | −0.008 | −0.249 | 0.000 | 0.027 | 0.069 | 0.024 |
| +xz | 0.032 | −0.036 | −0.021 | 0.000 | 0.171 | 0.000 | 0.049 | 0.015 |
| −xz | −0.037 | 0.036 | 0.020 | 0.000 | −0.172 | 0.000 | 0.049 | 0.015 |
| +xy | −0.001 | −0.003 | −0.004 | −0.026 | −0.001 | 0.208 | 0.058 | 0.022 |
| −xy | −0.001 | −0.003 | −0.004 | 0.026 | −0.001 | −0.208 | 0.058 | 0.022 |

Each column of the stiffness is the difference between two such stresses over 0.012. So C₁₁ = (0.545 − (−0.597))/0.012 = 95.2 GPa. Making the matrix symmetric and giving it the relaxed structure's symmetry changes no entry by more than 0.8 GPa.

| C (GPa) | xx | yy | zz | yz | xz | xy |
| --- | --- | --- | --- | --- | --- | --- |
| xx | 95.2 | 31.8 | 31.5 | 0.0 | 5.7 | 0.0 |
| yy | 31.8 | 46.9 | 14.2 | 0.0 | −6.1 | 0.0 |
| zz | 31.5 | 14.2 | 37.1 | 0.0 | −3.5 | 0.0 |
| yz | 0.0 | 0.0 | 0.0 | 41.5 | 0.0 | −4.5 |
| xz | 5.7 | −6.1 | −3.5 | 0.0 | 28.6 | 0.0 |
| xy | 0.0 | 0.0 | 0.0 | −4.5 | 0.0 | 34.7 |

Its least eigenvalue is 18.5 GPa, so it resists every strain. Its inverse is the compliance S, and one over the sum of S's upper left nine entries is the static bulk modulus under even pressure, 26.4 GPa.

#### Grüneisen parameters

The force constants were calculated again in each of the twelve strained cells. A mode with eigenvector e and angular frequency ω then has γᵢ = −⟨e|∂D/∂εᵢ|e⟩/(2ω²) = −∂ln ω/∂εᵢ, where D is the dynamical matrix, and its volume parameter is the mean of γ along x, y and z. The optical modes at Γ are these. Each tensor is given the relaxed structure's symmetry, since a supercell can have less. Modes within 0.005 THz share their mean. No separate long-range electric term is added to the phonons, so the splitting of longitudinal from transverse optical modes is missing at Γ and rough near it.

| Mode | THz | Mostly | γ xx | γ yy | γ zz | γ volume |
| --- | --- | --- | --- | --- | --- | --- |
| 4 | 0.97 | F 66% | −5.17 | 29.74 | 22.10 | 15.56 |
| 5 | 1.00 | Yb 48% | 2.66 | 10.11 | 9.91 | 7.56 |
| 6 | 1.23 | F 43% | −3.44 | 21.56 | 18.55 | 12.22 |
| 7 | 1.43 | F 53% | 0.93 | 2.38 | 3.38 | 2.23 |
| 8 | 1.53 | F 77% | 1.19 | 1.03 | 5.50 | 2.57 |
| 9 | 1.59 | F 36% | −2.34 | 9.04 | 7.07 | 4.59 |
| 10 | 1.77 | F 48% | −2.19 | 7.84 | 6.62 | 4.09 |
| 11 | 1.93 | Yb 35% | 2.94 | −0.43 | 1.57 | 1.36 |
| 12 | 1.94 | F 57% | 5.40 | −1.53 | 0.30 | 1.39 |
| 13 | 2.13 | F 75% | −0.37 | −0.97 | 1.27 | −0.02 |
| 14 | 2.28 | F 75% | 0.69 | 1.06 | 0.67 | 0.81 |
| 15 | 2.30 | F 85% | 1.02 | 0.53 | 2.03 | 1.19 |
| 16 | 2.32 | F 51% | 1.04 | 0.76 | 0.42 | 0.74 |
| 17 | 2.38 | F 55% | −0.07 | 1.67 | 1.94 | 1.18 |
| 18 | 2.56 | F 51% | 1.89 | −0.85 | −0.97 | 0.02 |
| 19 | 2.74 | F 46% | 1.74 | 1.17 | 0.86 | 1.26 |
| 20 | 2.76 | F 73% | 0.66 | −0.10 | 2.19 | 0.91 |
| 21 | 2.78 | F 60% | 2.29 | 1.04 | 1.94 | 1.75 |
| 22 | 2.91 | F 63% | 1.44 | −0.41 | 0.70 | 0.58 |
| 23 | 2.93 | F 61% | 4.00 | −0.06 | 0.23 | 1.39 |
| 24 | 3.04 | F 58% | 1.75 | −0.02 | 0.13 | 0.62 |
| 25 | 3.12 | F 53% | 1.90 | 0.78 | 1.25 | 1.31 |
| 26 | 3.15 | F 62% | 2.17 | 0.44 | 0.23 | 0.95 |
| 27 | 3.25 | F 66% | 1.93 | −0.37 | 0.97 | 0.84 |
| 28 | 3.30 | F 69% | 2.72 | 1.08 | 1.03 | 1.61 |
| 29 | 3.41 | F 66% | 1.27 | 0.31 | 0.98 | 0.85 |
| 30 | 3.48 | F 53% | 1.33 | 0.46 | 0.29 | 0.69 |
| 31 | 3.53 | F 62% | 2.15 | 1.31 | 2.00 | 1.82 |
| 32 | 3.61 | F 44% | 0.71 | 0.37 | 1.90 | 0.99 |
| 33 | 3.66 | F 70% | 1.16 | 1.40 | 1.49 | 1.35 |
| 34 | 3.83 | F 45% | 0.74 | −0.08 | 0.68 | 0.45 |
| 35 | 3.93 | Yb 52% | 0.34 | 0.21 | 0.67 | 0.41 |
| 36 | 4.03 | F 72% | 1.28 | 0.51 | 0.79 | 0.86 |
| 37 | 4.14 | F 67% | 0.44 | 2.03 | 1.18 | 1.22 |
| 38 | 4.15 | F 67% | 0.13 | 0.99 | 0.76 | 0.62 |
| 39 | 4.31 | F 67% | 2.03 | 0.46 | 0.91 | 1.13 |
| 40 | 4.31 | F 69% | 2.03 | 0.46 | 0.91 | 1.13 |
| 41 | 4.54 | F 68% | 1.07 | 0.52 | 1.06 | 0.88 |
| 42 | 4.75 | F 61% | 1.93 | 0.20 | 1.01 | 1.05 |
| 43 | 4.77 | F 61% | 1.52 | 0.56 | 0.92 | 1.00 |
| 44 | 4.83 | F 61% | 1.14 | 0.31 | 0.10 | 0.52 |
| 45 | 4.90 | F 69% | 1.56 | 0.50 | 0.42 | 0.82 |
| 46 | 4.93 | F 73% | 0.73 | 0.34 | 0.64 | 0.57 |
| 47 | 5.00 | F 70% | 1.40 | 0.45 | 0.32 | 0.72 |
| 48 | 5.05 | F 65% | 0.30 | −0.21 | 0.58 | 0.22 |
| 49 | 5.14 | F 66% | 0.48 | 0.58 | 1.17 | 0.74 |
| 50 | 5.25 | F 76% | 1.85 | 1.45 | 0.75 | 1.35 |
| 51 | 5.28 | F 51% | 1.08 | 0.42 | 0.71 | 0.74 |
| 52 | 5.50 | F 64% | 0.99 | 0.19 | 0.22 | 0.47 |
| 53 | 5.60 | F 52% | 0.50 | 0.28 | 0.50 | 0.43 |
| 54 | 5.62 | F 65% | 1.58 | 0.63 | 0.40 | 0.87 |
| 55 | 5.86 | F 82% | 0.38 | 0.78 | 0.46 | 0.54 |
| 56 | 5.94 | F 71% | 0.51 | 1.13 | 0.59 | 0.74 |
| 57 | 6.05 | F 88% | 0.96 | 0.20 | 0.21 | 0.46 |
| 58 | 6.11 | F 76% | 1.04 | 1.07 | 0.48 | 0.86 |
| 59 | 6.19 | F 90% | 0.64 | 0.35 | −0.23 | 0.26 |
| 60 | 6.30 | F 74% | 1.46 | −0.22 | −0.12 | 0.37 |
| 61 | 6.32 | F 82% | 1.52 | −0.17 | −0.46 | 0.29 |
| 62 | 6.40 | F 87% | 0.68 | 0.62 | −0.28 | 0.34 |
| 63 | 6.56 | F 91% | 0.63 | 0.18 | 0.64 | 0.48 |
| 64 | 6.64 | F 90% | 0.85 | 0.25 | 0.77 | 0.62 |
| 65 | 6.75 | F 81% | 1.21 | −0.06 | −0.04 | 0.37 |
| 66 | 6.76 | F 86% | 1.26 | 0.21 | 0.00 | 0.49 |
| 67 | 6.82 | F 84% | 0.48 | 0.20 | 0.16 | 0.28 |
| 68 | 6.87 | F 90% | 0.88 | −0.21 | 0.33 | 0.33 |
| 69 | 6.92 | F 93% | 0.99 | 0.01 | 0.41 | 0.47 |
| 70 | 7.06 | F 79% | 0.29 | 0.42 | 0.07 | 0.26 |
| 71 | 7.13 | F 73% | 0.84 | 1.63 | 0.38 | 0.95 |
| 72 | 7.20 | F 84% | 1.31 | 1.20 | 0.42 | 0.98 |
| 73 | 7.24 | F 86% | 0.76 | 0.98 | 0.49 | 0.74 |
| 74 | 7.38 | F 73% | 0.52 | 1.32 | 0.19 | 0.68 |
| 75 | 7.40 | F 84% | 0.73 | 0.94 | 0.60 | 0.76 |
| 76 | 7.43 | F 84% | 0.69 | 0.82 | 0.50 | 0.67 |
| 77 | 7.60 | F 89% | 0.61 | 0.60 | 0.59 | 0.60 |
| 78 | 7.63 | F 93% | 0.46 | 0.64 | 0.50 | 0.53 |
| 79 | 7.93 | F 84% | 0.28 | 2.32 | 0.31 | 0.97 |
| 80 | 8.01 | F 85% | 0.32 | 2.28 | 0.56 | 1.05 |
| 81 | 8.27 | F 94% | 0.50 | 1.05 | 0.62 | 0.72 |
| 82 | 8.30 | F 91% | 0.50 | 1.22 | 0.53 | 0.75 |
| 83 | 8.62 | F 92% | 0.74 | 1.42 | 0.86 | 1.01 |
| 84 | 8.63 | F 91% | 0.62 | 1.38 | 0.81 | 0.94 |
| 85 | 8.88 | F 81% | 0.56 | 2.47 | 1.14 | 1.39 |
| 86 | 8.94 | F 85% | 0.66 | 2.34 | 1.26 | 1.42 |
| 87 | 9.52 | F 98% | 0.45 | 0.38 | 0.25 | 0.36 |
| 88 | 9.60 | F 99% | 0.39 | 0.33 | 0.26 | 0.33 |
| 89 | 9.67 | F 93% | 0.65 | 0.19 | 0.18 | 0.34 |
| 90 | 9.80 | F 93% | 0.50 | 0.07 | 0.09 | 0.22 |
| 91 | 9.91 | F 88% | 0.39 | 0.22 | 0.39 | 0.33 |
| 92 | 9.92 | F 83% | 0.24 | 0.16 | 0.19 | 0.19 |
| 93 | 10.12 | F 72% | 0.27 | 0.07 | 0.30 | 0.21 |
| 94 | 10.23 | F 72% | 0.26 | 0.00 | 0.20 | 0.15 |
| 95 | 10.25 | F 77% | 0.54 | 0.02 | 0.18 | 0.25 |
| 96 | 10.26 | F 87% | 0.57 | 0.04 | 0.22 | 0.28 |
| 97 | 10.29 | F 93% | 0.70 | 0.04 | 0.21 | 0.31 |
| 98 | 10.41 | F 77% | 0.49 | 0.09 | 0.29 | 0.29 |
| 99 | 10.44 | F 77% | 0.66 | 0.12 | 0.33 | 0.37 |
| 100 | 10.49 | F 78% | 0.56 | 0.00 | 0.05 | 0.20 |
| 101 | 10.68 | F 77% | 0.83 | 0.15 | 0.25 | 0.41 |
| 102 | 10.74 | F 75% | 0.75 | 0.25 | 0.32 | 0.44 |
| 103 | 10.88 | F 71% | 0.45 | 0.33 | 0.30 | 0.36 |
| 104 | 10.93 | F 81% | 0.87 | 0.49 | 0.43 | 0.60 |
| 105 | 10.96 | F 74% | 0.32 | 0.24 | 0.10 | 0.22 |
| 106 | 11.05 | F 75% | 0.21 | 0.38 | 0.25 | 0.28 |
| 107 | 11.17 | F 79% | 0.35 | 0.13 | 0.22 | 0.23 |
| 108 | 11.21 | F 82% | 0.40 | 0.58 | 0.31 | 0.43 |
| 109 | 11.28 | F 83% | 0.37 | 0.71 | 0.37 | 0.48 |
| 110 | 11.42 | F 77% | 0.43 | 0.15 | 0.16 | 0.24 |
| 111 | 11.86 | F 82% | 0.41 | 0.86 | 0.79 | 0.69 |
| 112 | 11.89 | F 86% | 0.41 | 0.90 | 0.89 | 0.73 |
| 113 | 12.07 | F 93% | 0.33 | 0.95 | 1.17 | 0.81 |
| 114 | 12.09 | F 90% | 0.37 | 0.96 | 1.12 | 0.81 |
| 115 | 12.96 | F 95% | 0.35 | 0.23 | 0.63 | 0.41 |
| 116 | 12.98 | F 96% | 0.31 | 0.37 | 0.76 | 0.48 |
| 117 | 13.05 | F 89% | 0.93 | −0.33 | −0.49 | 0.04 |
| 118 | 13.07 | F 89% | 1.07 | −0.51 | −0.65 | −0.03 |
| 119 | 13.36 | F 91% | 0.54 | 0.46 | 0.18 | 0.39 |
| 120 | 13.80 | F 92% | 0.77 | 0.10 | −0.07 | 0.27 |
| 121 | 13.99 | F 95% | 0.82 | 0.39 | 0.18 | 0.47 |
| 122 | 14.07 | F 99% | 0.64 | 0.60 | 0.54 | 0.59 |
| 123 | 14.12 | F 98% | 0.66 | 0.13 | 0.39 | 0.39 |
| 124 | 14.23 | F 97% | 0.73 | 0.78 | 0.68 | 0.73 |
| 125 | 14.25 | F 93% | 0.56 | 0.54 | 0.34 | 0.48 |
| 126 | 14.33 | F 95% | 0.53 | 0.42 | 0.46 | 0.47 |
| 127 | 14.50 | F 99% | 0.63 | 0.59 | 0.78 | 0.67 |
| 128 | 14.53 | F 100% | 0.63 | 0.49 | 0.77 | 0.63 |
| 129 | 14.96 | F 95% | 1.02 | 0.38 | 0.19 | 0.53 |
| 130 | 15.39 | F 94% | 0.90 | 0.12 | −0.02 | 0.33 |
| 131 | 16.35 | F 92% | 0.57 | 0.30 | 0.14 | 0.34 |
| 132 | 16.96 | F 90% | 0.59 | −0.22 | −0.17 | 0.07 |
| 133 | 17.00 | F 86% | 0.65 | 0.22 | −0.16 | 0.24 |
| 134 | 17.72 | F 89% | 0.60 | 0.21 | 0.02 | 0.27 |
| 135 | 17.82 | F 80% | 0.71 | 0.15 | 0.51 | 0.45 |
| 136 | 17.84 | F 80% | 0.68 | 0.23 | 0.51 | 0.47 |
| 137 | 17.95 | F 82% | 0.50 | 0.53 | 0.37 | 0.47 |
| 138 | 18.08 | F 82% | 0.49 | 0.51 | 0.36 | 0.45 |
| 139 | 18.36 | F 75% | 0.88 | 0.11 | 0.17 | 0.39 |
| 140 | 18.39 | F 75% | 0.92 | 0.06 | 0.10 | 0.36 |
| 141 | 18.91 | F 76% | 0.84 | −0.34 | −0.30 | 0.07 |
| 142 | 18.92 | F 76% | 0.83 | −0.29 | −0.27 | 0.09 |
| 143 | 19.24 | F 83% | 0.62 | 0.34 | 0.27 | 0.41 |
| 144 | 19.46 | F 84% | 0.62 | 0.42 | 0.26 | 0.43 |
| 145 | 19.49 | F 86% | 0.68 | 0.37 | 0.26 | 0.44 |
| 146 | 20.04 | F 90% | 0.54 | 0.32 | 0.23 | 0.36 |
| 147 | 20.04 | F 88% | 0.54 | 0.32 | 0.23 | 0.36 |
| 148 | 20.33 | F 98% | 0.88 | 0.24 | 0.21 | 0.44 |
| 149 | 20.34 | F 98% | 0.90 | 0.19 | 0.18 | 0.42 |
| 150 | 20.50 | F 76% | 0.49 | 0.43 | 0.23 | 0.38 |

Over the whole mesh, with the branches numbered by frequency at each wave vector:

| Branch | Range (THz) | Mean γ | Its standard deviation | Heat capacity at 300 K (k) | Mostly |
| --- | --- | --- | --- | --- | --- |
| 1 | 0.17 to 1.49 | 11.74 | 5.86 | 0.998 | F 42% |
| 2 | 0.28 to 1.53 | 8.13 | 3.21 | 0.997 | F 42% |
| 3 | 0.53 to 1.64 | 3.54 | 3.06 | 0.996 | F 38% |
| 4 | 0.85 to 1.73 | 3.10 | 2.55 | 0.996 | F 38% |
| 5 | 0.93 to 1.87 | 3.00 | 2.84 | 0.995 | F 39% |
| 6 | 1.07 to 1.92 | 2.18 | 2.50 | 0.994 | F 39% |
| 7 | 1.39 to 2.10 | 2.19 | 1.62 | 0.993 | F 42% |
| 8 | 1.51 to 2.17 | 2.03 | 1.86 | 0.992 | F 45% |
| 9 | 1.58 to 2.28 | 1.51 | 1.39 | 0.992 | F 45% |
| 10 | 1.74 to 2.33 | 1.27 | 0.83 | 0.991 | F 45% |
| 11 | 1.92 to 2.44 | 1.36 | 0.64 | 0.990 | F 42% |
| 12 | 1.96 to 2.49 | 1.22 | 0.71 | 0.989 | F 43% |
| 13 | 2.12 to 2.63 | 0.55 | 0.46 | 0.988 | F 49% |
| 14 | 2.16 to 2.67 | 0.65 | 0.53 | 0.988 | F 54% |
| 15 | 2.28 to 2.74 | 0.84 | 0.48 | 0.987 | F 58% |
| 16 | 2.33 to 2.77 | 0.93 | 0.50 | 0.986 | F 61% |
| 17 | 2.39 to 2.86 | 0.88 | 0.50 | 0.985 | F 59% |
| 18 | 2.50 to 2.95 | 0.78 | 0.63 | 0.984 | F 60% |
| 19 | 2.64 to 3.07 | 0.57 | 0.42 | 0.983 | F 67% |
| 20 | 2.70 to 3.11 | 0.69 | 0.37 | 0.982 | F 63% |
| 21 | 2.82 to 3.14 | 0.83 | 0.37 | 0.981 | F 60% |
| 22 | 2.89 to 3.20 | 0.96 | 0.37 | 0.980 | F 59% |
| 23 | 2.94 to 3.25 | 0.97 | 0.34 | 0.980 | F 60% |
| 24 | 3.04 to 3.34 | 0.82 | 0.26 | 0.979 | F 61% |
| 25 | 3.09 to 3.41 | 0.84 | 0.22 | 0.978 | F 59% |
| 26 | 3.14 to 3.46 | 0.86 | 0.27 | 0.977 | F 61% |
| 27 | 3.20 to 3.53 | 0.88 | 0.33 | 0.976 | F 65% |
| 28 | 3.28 to 3.62 | 0.93 | 0.29 | 0.975 | F 64% |
| 29 | 3.38 to 3.72 | 0.82 | 0.21 | 0.974 | F 64% |
| 30 | 3.45 to 3.74 | 0.85 | 0.22 | 0.973 | F 63% |
| 31 | 3.54 to 3.81 | 0.99 | 0.22 | 0.972 | F 63% |
| 32 | 3.60 to 3.87 | 0.96 | 0.21 | 0.971 | F 63% |
| 33 | 3.69 to 3.91 | 0.96 | 0.26 | 0.970 | F 66% |
| 34 | 3.82 to 3.97 | 0.96 | 0.24 | 0.968 | F 61% |
| 35 | 3.87 to 4.06 | 0.98 | 0.28 | 0.967 | F 61% |
| 36 | 3.95 to 4.14 | 0.77 | 0.19 | 0.966 | F 66% |
| 37 | 4.02 to 4.25 | 0.93 | 0.20 | 0.964 | F 68% |
| 38 | 4.07 to 4.33 | 0.85 | 0.24 | 0.963 | F 67% |
| 39 | 4.25 to 4.44 | 0.90 | 0.16 | 0.961 | F 71% |
| 40 | 4.30 to 4.49 | 0.96 | 0.18 | 0.960 | F 70% |
| 41 | 4.48 to 4.64 | 0.92 | 0.18 | 0.957 | F 69% |
| 42 | 4.52 to 4.71 | 0.78 | 0.18 | 0.955 | F 64% |
| 43 | 4.64 to 4.87 | 0.68 | 0.17 | 0.954 | F 65% |
| 44 | 4.69 to 4.91 | 0.69 | 0.17 | 0.953 | F 66% |
| 45 | 4.77 to 4.97 | 0.72 | 0.11 | 0.951 | F 66% |
| 46 | 4.82 to 5.05 | 0.76 | 0.13 | 0.950 | F 63% |
| 47 | 4.92 to 5.12 | 0.71 | 0.17 | 0.948 | F 67% |
| 48 | 4.99 to 5.16 | 0.69 | 0.17 | 0.947 | F 64% |
| 49 | 5.06 to 5.27 | 0.96 | 0.18 | 0.945 | F 69% |
| 50 | 5.12 to 5.34 | 0.96 | 0.25 | 0.944 | F 70% |
| 51 | 5.18 to 5.46 | 0.80 | 0.23 | 0.942 | F 73% |
| 52 | 5.20 to 5.54 | 0.75 | 0.23 | 0.940 | F 71% |
| 53 | 5.45 to 5.66 | 0.67 | 0.11 | 0.938 | F 65% |
| 54 | 5.49 to 5.80 | 0.59 | 0.13 | 0.936 | F 63% |
| 55 | 5.71 to 5.90 | 0.27 | 0.13 | 0.931 | F 83% |
| 56 | 5.76 to 5.94 | 0.34 | 0.14 | 0.930 | F 80% |
| 57 | 5.95 to 6.08 | 0.61 | 0.15 | 0.926 | F 82% |
| 58 | 5.98 to 6.14 | 0.54 | 0.19 | 0.925 | F 84% |
| 59 | 6.08 to 6.24 | 0.41 | 0.14 | 0.923 | F 81% |
| 60 | 6.15 to 6.27 | 0.45 | 0.18 | 0.922 | F 79% |
| 61 | 6.25 to 6.41 | 0.47 | 0.10 | 0.918 | F 80% |
| 62 | 6.31 to 6.52 | 0.39 | 0.11 | 0.916 | F 82% |
| 63 | 6.51 to 6.59 | 0.45 | 0.14 | 0.913 | F 87% |
| 64 | 6.57 to 6.65 | 0.60 | 0.14 | 0.912 | F 82% |
| 65 | 6.63 to 6.79 | 0.61 | 0.13 | 0.909 | F 82% |
| 66 | 6.68 to 6.83 | 0.59 | 0.14 | 0.908 | F 81% |
| 67 | 6.83 to 6.95 | 0.47 | 0.14 | 0.905 | F 86% |
| 68 | 6.90 to 6.99 | 0.48 | 0.08 | 0.903 | F 85% |
| 69 | 6.92 to 7.07 | 0.54 | 0.12 | 0.901 | F 87% |
| 70 | 7.04 to 7.12 | 0.51 | 0.09 | 0.900 | F 87% |
| 71 | 7.09 to 7.26 | 0.66 | 0.09 | 0.897 | F 85% |
| 72 | 7.12 to 7.30 | 0.70 | 0.11 | 0.896 | F 85% |
| 73 | 7.25 to 7.41 | 0.76 | 0.13 | 0.893 | F 86% |
| 74 | 7.31 to 7.44 | 0.78 | 0.12 | 0.892 | F 86% |
| 75 | 7.36 to 7.51 | 0.72 | 0.19 | 0.890 | F 85% |
| 76 | 7.43 to 7.58 | 0.70 | 0.17 | 0.888 | F 83% |
| 77 | 7.55 to 7.66 | 0.51 | 0.12 | 0.885 | F 86% |
| 78 | 7.61 to 7.70 | 0.47 | 0.14 | 0.884 | F 87% |
| 79 | 7.84 to 8.03 | 0.91 | 0.07 | 0.876 | F 85% |
| 80 | 7.86 to 8.05 | 0.89 | 0.09 | 0.874 | F 86% |
| 81 | 8.26 to 8.34 | 0.89 | 0.14 | 0.866 | F 87% |
| 82 | 8.29 to 8.38 | 0.85 | 0.10 | 0.864 | F 87% |
| 83 | 8.55 to 8.76 | 0.99 | 0.12 | 0.856 | F 88% |
| 84 | 8.60 to 8.78 | 0.90 | 0.11 | 0.854 | F 89% |
| 85 | 8.85 to 9.00 | 1.30 | 0.11 | 0.847 | F 83% |
| 86 | 8.86 to 9.12 | 1.26 | 0.10 | 0.846 | F 83% |
| 87 | 9.28 to 9.57 | 0.39 | 0.04 | 0.831 | F 96% |
| 88 | 9.30 to 9.62 | 0.38 | 0.05 | 0.829 | F 96% |
| 89 | 9.47 to 9.73 | 0.41 | 0.04 | 0.825 | F 95% |
| 90 | 9.53 to 9.78 | 0.38 | 0.07 | 0.823 | F 95% |
| 91 | 9.76 to 9.91 | 0.25 | 0.03 | 0.817 | F 87% |
| 92 | 9.78 to 9.94 | 0.26 | 0.02 | 0.816 | F 88% |
| 93 | 10.09 to 10.19 | 0.19 | 0.05 | 0.807 | F 83% |
| 94 | 10.10 to 10.24 | 0.18 | 0.05 | 0.805 | F 84% |
| 95 | 10.20 to 10.31 | 0.20 | 0.05 | 0.803 | F 86% |
| 96 | 10.24 to 10.32 | 0.22 | 0.05 | 0.802 | F 85% |
| 97 | 10.32 to 10.42 | 0.29 | 0.06 | 0.799 | F 83% |
| 98 | 10.35 to 10.49 | 0.30 | 0.05 | 0.797 | F 83% |
| 99 | 10.45 to 10.60 | 0.37 | 0.06 | 0.794 | F 81% |
| 100 | 10.51 to 10.64 | 0.34 | 0.08 | 0.792 | F 79% |
| 101 | 10.61 to 10.74 | 0.37 | 0.07 | 0.789 | F 79% |
| 102 | 10.66 to 10.81 | 0.36 | 0.05 | 0.787 | F 78% |
| 103 | 10.81 to 10.94 | 0.30 | 0.04 | 0.782 | F 74% |
| 104 | 10.82 to 11.01 | 0.34 | 0.06 | 0.780 | F 73% |
| 105 | 10.97 to 11.09 | 0.29 | 0.03 | 0.776 | F 71% |
| 106 | 11.02 to 11.11 | 0.27 | 0.04 | 0.775 | F 71% |
| 107 | 11.12 to 11.45 | 0.40 | 0.07 | 0.768 | F 76% |
| 108 | 11.18 to 11.46 | 0.37 | 0.07 | 0.766 | F 75% |
| 109 | 11.29 to 11.60 | 0.40 | 0.06 | 0.761 | F 79% |
| 110 | 11.38 to 11.61 | 0.38 | 0.05 | 0.759 | F 78% |
| 111 | 11.87 to 12.00 | 0.65 | 0.05 | 0.745 | F 80% |
| 112 | 11.90 to 12.05 | 0.65 | 0.06 | 0.744 | F 80% |
| 113 | 12.07 to 12.63 | 0.71 | 0.06 | 0.729 | F 93% |
| 114 | 12.12 to 12.64 | 0.70 | 0.05 | 0.727 | F 93% |
| 115 | 12.96 to 13.03 | 0.38 | 0.05 | 0.706 | F 93% |
| 116 | 12.98 to 13.09 | 0.40 | 0.06 | 0.705 | F 93% |
| 117 | 13.05 to 13.24 | 0.30 | 0.12 | 0.700 | F 91% |
| 118 | 13.09 to 13.37 | 0.36 | 0.16 | 0.696 | F 92% |
| 119 | 13.41 to 13.85 | 0.34 | 0.05 | 0.680 | F 91% |
| 120 | 13.67 to 13.90 | 0.37 | 0.05 | 0.676 | F 92% |
| 121 | 13.89 to 14.14 | 0.47 | 0.06 | 0.669 | F 96% |
| 122 | 13.96 to 14.23 | 0.56 | 0.05 | 0.665 | F 97% |
| 123 | 14.07 to 14.42 | 0.53 | 0.08 | 0.662 | F 97% |
| 124 | 14.09 to 14.52 | 0.53 | 0.07 | 0.659 | F 97% |
| 125 | 14.23 to 14.64 | 0.51 | 0.11 | 0.654 | F 98% |
| 126 | 14.29 to 14.71 | 0.50 | 0.09 | 0.651 | F 98% |
| 127 | 14.48 to 15.10 | 0.42 | 0.12 | 0.640 | F 96% |
| 128 | 14.57 to 15.48 | 0.44 | 0.09 | 0.631 | F 96% |
| 129 | 14.84 to 16.25 | 0.38 | 0.06 | 0.616 | F 94% |
| 130 | 15.15 to 16.31 | 0.36 | 0.05 | 0.607 | F 93% |
| 131 | 15.65 to 16.67 | 0.29 | 0.08 | 0.589 | F 93% |
| 132 | 15.83 to 16.91 | 0.28 | 0.09 | 0.582 | F 93% |
| 133 | 16.76 to 17.55 | 0.16 | 0.06 | 0.560 | F 87% |
| 134 | 16.83 to 17.69 | 0.17 | 0.07 | 0.555 | F 87% |
| 135 | 17.56 to 17.85 | 0.51 | 0.05 | 0.534 | F 79% |
| 136 | 17.62 to 17.95 | 0.48 | 0.06 | 0.532 | F 79% |
| 137 | 17.86 to 18.35 | 0.42 | 0.04 | 0.518 | F 78% |
| 138 | 17.89 to 18.41 | 0.43 | 0.04 | 0.516 | F 78% |
| 139 | 18.36 to 18.69 | 0.47 | 0.09 | 0.506 | F 77% |
| 140 | 18.38 to 18.75 | 0.49 | 0.11 | 0.504 | F 77% |
| 141 | 18.71 to 19.26 | 0.29 | 0.08 | 0.488 | F 78% |
| 142 | 18.78 to 19.40 | 0.32 | 0.07 | 0.485 | F 79% |
| 143 | 19.16 to 19.77 | 0.22 | 0.14 | 0.470 | F 87% |
| 144 | 19.23 to 19.85 | 0.28 | 0.14 | 0.467 | F 87% |
| 145 | 19.51 to 20.04 | 0.25 | 0.09 | 0.461 | F 86% |
| 146 | 19.64 to 20.19 | 0.30 | 0.05 | 0.457 | F 85% |
| 147 | 20.03 to 20.38 | 0.37 | 0.06 | 0.449 | F 88% |
| 148 | 20.09 to 20.40 | 0.37 | 0.06 | 0.446 | F 90% |
| 149 | 20.24 to 20.60 | 0.47 | 0.03 | 0.442 | F 92% |
| 150 | 20.28 to 20.70 | 0.47 | 0.04 | 0.439 | F 85% |

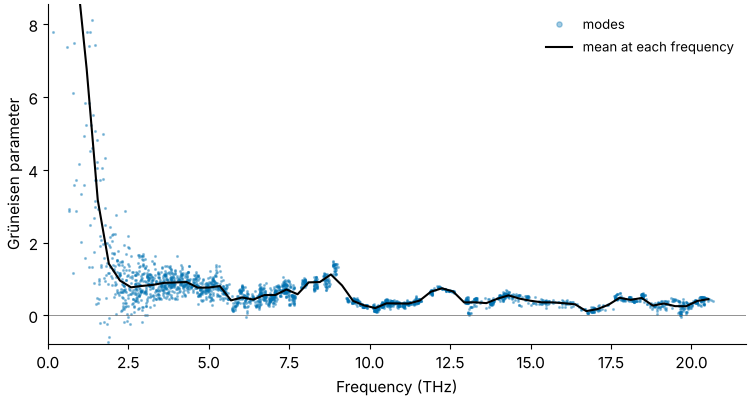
The volume Grüneisen parameters of 2,500 modes of S16 picked at random from the mesh, of which 23 lie outside the plot. A positive one softens as the crystal swells. Modes with a negative one hold 0.9% of the heat capacity at 300 K.

#### Expansion to first order

Warming at a fixed cell builds up a thermal pressure, positive in compression, whose slope with temperature is Σ c·γᵢ/V over the modes, where c is a mode's heat capacity. Letting the cell yield turns that into α = S·Σ c·γ/V. At 300 K, Cv = 2.4760 k per atom and V = 14.000 Å³ per atom, so Cv/V = 2.4418 MPa/K.

| Direction | γ, weighted by heat capacity | Thermal pressure's slope (MPa/K) | α (10⁻⁶/K) |
| --- | --- | --- | --- |
| xx | 0.792 | 1.933 | −16.76 |
| yy | 0.996 | 2.432 | 50.94 |
| zz | 0.861 | 2.103 | 54.58 |
| yz | 0.000 | 0.000 | 0.00 |
| xz | 0.140 | 0.341 | 32.87 |
| xy | 0.000 | 0.000 | 0.00 |

The first three add up to a volume coefficient of 88.8×10⁻⁶/K, and the shears are engineering strains. The tensor's principal values are −20.4, 50.9, 58.2×10⁻⁶/K. Zero-point motion alone swells the static cell by 0.97% in volume. The heat capacity at constant pressure adds T·V·α·C·α, which is 0.0661 k per atom at 300 K.

| T (K) | γ = αBV/Cv | α along a (10⁻⁶/K) | along b | along c | α volume | Volume over the static one (%) | Cp (J/(K mol of atoms)) |
| --- | --- | --- | --- | --- | --- | --- | --- |
| 30 | 4.283 | −17.72 | 25.74 | 27.35 | 37.24 | 1.024 | 1.944 |
| 40 | 3.128 | −19.40 | 29.95 | 32.27 | 45.02 | 1.066 | 3.221 |
| 50 | 2.516 | −19.97 | 32.77 | 35.59 | 50.81 | 1.114 | 4.522 |
| 75 | 1.803 | −20.01 | 37.69 | 40.64 | 61.12 | 1.254 | 7.602 |
| 100 | 1.491 | −19.69 | 41.31 | 43.68 | 68.35 | 1.417 | 10.305 |
| 125 | 1.315 | −19.33 | 44.03 | 45.79 | 73.73 | 1.595 | 12.619 |
| 150 | 1.204 | −18.93 | 46.04 | 47.32 | 77.78 | 1.784 | 14.574 |
| 200 | 1.073 | −18.09 | 48.62 | 49.25 | 83.27 | 2.188 | 17.576 |
| 250 | 1.001 | −17.35 | 50.07 | 50.34 | 86.62 | 2.614 | 19.665 |
| 300 | 0.958 | −16.76 | 50.94 | 50.98 | 88.76 | 3.052 | 21.136 |
| 350 | 0.930 | −16.31 | 51.49 | 51.39 | 90.19 | 3.500 | 22.201 |
| 400 | 0.912 | −15.97 | 51.86 | 51.66 | 91.18 | 3.953 | 22.997 |
| 450 | 0.898 | −15.71 | 52.12 | 51.85 | 91.90 | 4.411 | 23.611 |
| 500 | 0.889 | −15.50 | 52.31 | 51.98 | 92.43 | 4.872 | 24.099 |

Under 30 K the mesh is too coarse for the few modes that count. By 600 K the strain from warming has passed 1.7% in the mean or 3% in one direction, and a theory of first order gives no value.

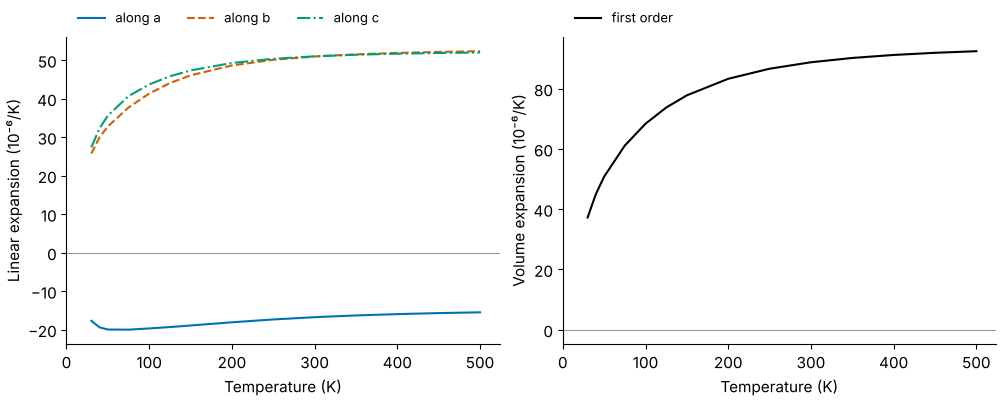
The coefficients of thermal expansion of S16, along the conventional cell's axes to first order (left) and of its volume (right). The first-order curves end before the strain from warming passes 1.7% in the mean or 3% in one direction.

#### The quasi-harmonic approximation over volume

At each of these volumes the cell's shape and the atoms were relaxed in the static potential, and the phonons were calculated again. Energies are in meV per atom, the static one being measured from the static minimum.

| Change (%) | Volume (Å³/atom) | Static energy | Static pressure (GPa) | Lowest mode (THz) | Mean (THz) | Phonons' free energy at 0 K | 300 K | 600 K | 900 K | In the fit |
| --- | --- | --- | --- | --- | --- | --- | --- | --- | --- | --- |
| −3.5 | 13.510 | 2.10 | 1.465 | 0.18 | 8.931 | 55.40 | 19.33 | −81.64 | −220.50 | no |
| −2.0 | 13.720 | 0.64 | 0.771 | 0.17 | 8.857 | 54.95 | 18.41 | −83.29 | −222.92 | no |
| −1.0 | 13.860 | 0.15 | 0.356 | 0.17 | 8.810 | 54.66 | 17.79 | −84.43 | −224.59 | no |
| 0.0 | 14.000 | 0.00 | 0.000 | 0.17 | 8.767 | 54.39 | 17.11 | −85.70 | −226.47 | no |
| 1.0 | 14.140 | 0.00 | 0.027 | 0.15 | 8.761 | 54.35 | 16.91 | −86.10 | −227.07 | no |
| 2.0 | 14.280 | 0.06 | −0.176 | 0.17 | 8.737 | 54.20 | 16.76 | −86.36 | −227.46 | no |
| 3.5 | 14.490 | 0.52 | −0.515 | 0.17 | 8.693 | 53.93 | 16.19 | −87.41 | −229.00 | no |
| 5.0 | 14.700 | 1.41 | −0.853 | 0.17 | 8.648 | 53.65 | 15.61 | −88.47 | −230.57 | no |
| 7.0 | 14.980 | 3.30 | −1.310 | 0.17 | 8.584 | 53.25 | 14.73 | −90.08 | −232.92 | no |
| 9.5 | 15.330 | 6.68 | −1.734 | 0.22i | 8.506 | 52.77 | 13.53 | −92.32 | −236.23 | no |

Modes that are imaginary or under 0.1 THz are left out of the sums, and take their entropy with them. So the fit uses the longest run of volumes round the static one in which a real lowest mode keeps a third of its frequency, the share that is left out changes by under 0.05%, the cell relaxed, and the results lie on smooth curves.

Fewer than five volumes remain, or the least free energy lies outside them even at 0 K, so this route gives no value.

#### Error bars

A repeat of S16 in a supercell of 1300 atoms had atoms that moved by 0.22 Å under one sign of the yy strain and 0.06 Å under the other, and so fell into another minimum, so it gives no value, and the results are sensitive to those settings.

No second calculation gave a value, so there is no error bar.

### The polymorph's values

| At 300 K | Value | Error bar | The bar covers |
| --- | --- | --- | --- |
| Volume expansion, first order (10⁻⁶/K) | 88.8 | not calculated | nothing |
| Grüneisen parameter, αBV/Cv | 0.96 | not calculated | nothing |
| Cp (J/(K mol of atoms)) | 21.14 | not calculated | nothing |
| Vibrational entropy (J/(K mol of atoms)) | 24.60 | not calculated | nothing |
| Static bulk modulus (GPa) | 26.4 | not calculated | nothing |
| Cp (J/(g K)) | 0.497 | not calculated | nothing |
| Debye temperature of the hot limit, from the mean square frequency (K) | 637 | not calculated | nothing |

The linear expansion of S16 at 300 K, to first order and in 10⁻⁶/K, is:

| Run | Along a | Along b | Along c | Least principal value | Middle | Greatest |
| --- | --- | --- | --- | --- | --- | --- |
| Main | −16.8 | 50.9 | 51.0 | −20.4 | 50.9 | 58.2 |

As a test, six supercells were drawn from the harmonic phonons' own distribution of displacements, with zero-point motion. This is the rms force that the harmonic constants miss in them, as a share of the whole, at the first of 100, 300 and 600 K where it passes 40%. The test's supercell is smaller than the phonons', and has harmonic constants of its own. A large share need not shift an element's mean frequency much.

| T (K) | All atoms of S16 | F | Ge | La | Yb |
| --- | --- | --- | --- | --- | --- |
| 300 | 29% | 28% | 26% | 43% | 31% |
| 600 | 52% | 51% | 34% | 83% | 41% |

No bar covers anharmonicity beyond the quasi-harmonic level or the functional's error. A repeat of S16 in a supercell of 1300 atoms had atoms that moved by 0.22 Å under one sign of the yy strain and 0.06 Å under the other, and so fell into another minimum, so it gives no value, and the results are sensitive to those settings. For S16 the route over volume gave too little to compare with, so the expansion's bar lacks the two theories' difference, which may be its largest part. The potential has no spins, so magnetic order, its heat capacity and its coupling to the lattice are left out. In S16 52% of the rms force at 600 K isn't harmonic, so its values at that temperature and above are rough. For La in S16 43% of the rms force isn't harmonic at 300 K, so that element's motion is rough from there. No separate long-range electric term is added to the phonons, so the splitting of longitudinal from transverse optical modes is missing at Γ and rough near it. Values above room temperature assume that the phase survives.



## Thermal conductivity of the lattice of polymorph S16

The phonons here are calculated in the learned interatomic potential that was used for the structure search.

Phonons carry heat in two ways. Each mode travels as a particle until it is scattered, which gives κ = Σ c·v·v·τ/V from its heat capacity c, group velocity v and lifetime τ. Where branches lie closer together than their widths, heat also passes between them like a wave. That second part, the coherence, comes from the terms of the Green–Kubo formula that join two different branches at one wave vector, each weighted by a Lorentzian of their difference in frequency with the sum of their widths. It is negligible in simple crystals, but its share grows with temperature, and it can dominate in large or soft cells. Both need the modes' widths, and so the cubic part of the energy.

### Polymorph S16

The structure (50 atoms in the primitive cell) is at rest in the potential, and its harmonic constants come from a supercell of 3100 atoms.

#### How anharmonic it is

Six supercells were drawn at each temperature from the harmonic phonons' own distribution of displacements, with zero-point motion and without modes under 0.3 THz. The measure is the rms of the force that the harmonic constants miss, over the rms of the whole force. The test's supercell is smaller than the phonons', and has harmonic constants of its own. Perturbation theory is taken here to be rough where that passes 0.4.

| T (K) | All atoms | F | Ge | La | Yb |
| --- | --- | --- | --- | --- | --- |
| 100 | 0.196 | 0.186 | 0.205 | 0.225 | 0.215 |
| 300 | 0.286 | 0.280 | 0.257 | 0.427 | 0.312 |
| 600 | 0.517 | 0.508 | 0.336 | 0.825 | 0.412 |

#### Third-order force constants

Each atom of the primitive cell was moved by ±0.03 Å along each axis, together with each atom within 5.49 Å of it, in a supercell of 200 atoms. That took 91,944 supercells. From the force F on a third atom, Φ = −[F(+,+) − F(+,−) − F(−,+) + F(−,−)]/(4h²), where h is the step. The constants were kept for the 64,070 ordered sets of three atoms, the first in the primitive cell, that all lie within that range of one another. They should not depend on the order of the three, and averaging over the orders changed them by 0.34%. They should also sum to zero over any one atom, since moving the whole crystal costs nothing. The cut-off breaks that rule slightly, and restoring it changed them by 0.78%.

#### Widths

A mode decays into two others, or merges with one, at a rate given by the golden rule, and its width is that rate over 2π. The sum runs over a mesh of 105 wave vectors, of which 32 are distinct, with tetrahedra for the conservation of energy. Natural isotopes add a width that doesn't depend on temperature. Widths here are full widths in THz, and a lifetime is τ = 1/(2π × width). These are the optical modes at Γ. The rule fails for a mode that is wider than its frequency, and overstates the isotopes' width in a flat branch. No separate long-range electric term is added to the phonons, so the splitting of longitudinal from transverse optical modes is missing at Γ and rough near it.

| Mode | THz | Width at 100 K | 300 K | 600 K | From isotopes | Lifetime at 300 K (ps) |
| --- | --- | --- | --- | --- | --- | --- |
| 4 | 0.97 | 0.1580 | 0.5010 | overdamped | 0.0000 | 0.318 |
| 5 | 1.00 | 0.0468 | 0.1523 | 0.3077 | 0.0000 | 1.04 |
| 6 | 1.23 | 0.0998 | 0.3166 | 0.6375 | 0.0001 | 0.503 |
| 7 | 1.43 | 0.0440 | 0.1509 | 0.3068 | 0.0000 | 1.05 |
| 8 | 1.53 | 0.0873 | 0.2949 | 0.5985 | 0.0000 | 0.540 |
| 9 | 1.59 | 0.1181 | 0.3755 | 0.7567 | 0.0001 | 0.424 |
| 10 | 1.77 | 0.1592 | 0.4936 | 0.9922 | 0.0001 | 0.322 |
| 11 | 1.93 | 0.0359 | 0.1219 | 0.2479 | 0.0001 | 1.30 |
| 12 | 1.94 | 0.0376 | 0.1375 | 0.2817 | 0.0001 | 1.16 |
| 13 | 2.13 | 0.0486 | 0.1670 | 0.3399 | 0.0000 | 0.953 |
| 14 | 2.28 | 0.0437 | 0.1555 | 0.3175 | 0.0001 | 1.02 |
| 15 | 2.30 | 0.0438 | 0.1617 | 0.3318 | 0.0001 | 0.984 |
| 16 | 2.32 | 0.0719 | 0.2283 | 0.4607 | 0.0002 | 0.697 |
| 17 | 2.38 | 0.0360 | 0.1311 | 0.2687 | 0.0004 | 1.21 |
| 18 | 2.56 | 0.0351 | 0.1185 | 0.2410 | 0.0003 | 1.34 |
| 19 | 2.74 | 0.0550 | 0.1850 | 0.3765 | 0.0002 | 0.859 |
| 20 | 2.76 | 0.0800 | 0.2645 | 0.5365 | 0.0001 | 0.601 |
| 21 | 2.78 | 0.1410 | 0.4384 | 0.8825 | 0.0001 | 0.363 |
| 22 | 2.91 | 0.0730 | 0.2324 | 0.4695 | 0.0003 | 0.684 |
| 23 | 2.93 | 0.0747 | 0.2425 | 0.4912 | 0.0002 | 0.656 |
| 24 | 3.04 | 0.0559 | 0.1821 | 0.3693 | 0.0005 | 0.871 |
| 25 | 3.12 | 0.0893 | 0.2879 | 0.5839 | 0.0005 | 0.552 |
| 26 | 3.15 | 0.0564 | 0.1906 | 0.3885 | 0.0009 | 0.831 |
| 27 | 3.25 | 0.0523 | 0.1754 | 0.3570 | 0.0001 | 0.907 |
| 28 | 3.30 | 0.0560 | 0.1941 | 0.3973 | 0.0002 | 0.819 |
| 29 | 3.41 | 0.0440 | 0.1485 | 0.3031 | 0.0002 | 1.07 |
| 30 | 3.48 | 0.0470 | 0.1614 | 0.3300 | 0.0005 | 0.983 |
| 31 | 3.53 | 0.0825 | 0.2679 | 0.5431 | 0.0006 | 0.593 |
| 32 | 3.61 | 0.0654 | 0.2139 | 0.4348 | 0.0008 | 0.741 |
| 33 | 3.66 | 0.0660 | 0.2244 | 0.4586 | 0.0008 | 0.707 |
| 34 | 3.83 | 0.0405 | 0.1409 | 0.2890 | 0.0017 | 1.12 |
| 35 | 3.93 | 0.0440 | 0.1511 | 0.3096 | 0.0009 | 1.05 |
| 36 | 4.03 | 0.0658 | 0.2187 | 0.4466 | 0.0002 | 0.727 |
| 37 | 4.14 | 0.0654 | 0.2133 | 0.4346 | 0.0003 | 0.745 |
| 38 | 4.15 | 0.0486 | 0.1660 | 0.3407 | 0.0005 | 0.956 |
| 39 | 4.31 | 0.0662 | 0.2228 | 0.4570 | 0.0003 | 0.714 |
| 40 | 4.31 | 0.0652 | 0.2215 | 0.4551 | 0.0002 | 0.718 |
| 41 | 4.54 | 0.0556 | 0.1826 | 0.3732 | 0.0002 | 0.870 |
| 42 | 4.75 | 0.0814 | 0.2600 | 0.5304 | 0.0005 | 0.611 |
| 43 | 4.77 | 0.0582 | 0.1937 | 0.3964 | 0.0001 | 0.821 |
| 44 | 4.83 | 0.0733 | 0.2339 | 0.4754 | 0.0012 | 0.677 |
| 45 | 4.90 | 0.1059 | 0.3224 | 0.6513 | 0.0005 | 0.493 |
| 46 | 4.93 | 0.0853 | 0.2642 | 0.5349 | 0.0001 | 0.602 |
| 47 | 5.00 | 0.0815 | 0.2613 | 0.5321 | 0.0004 | 0.608 |
| 48 | 5.05 | 0.0496 | 0.1697 | 0.3500 | 0.0006 | 0.935 |
| 49 | 5.14 | 0.0608 | 0.2038 | 0.4185 | 0.0017 | 0.774 |
| 50 | 5.25 | 0.0846 | 0.2746 | 0.5603 | 0.0005 | 0.578 |
| 51 | 5.28 | 0.0718 | 0.2315 | 0.4725 | 0.0005 | 0.686 |
| 52 | 5.50 | 0.0606 | 0.2007 | 0.4137 | 0.0005 | 0.791 |
| 53 | 5.60 | 0.0693 | 0.2277 | 0.4661 | 0.0009 | 0.696 |
| 54 | 5.62 | 0.0796 | 0.2590 | 0.5302 | 0.0006 | 0.613 |
| 55 | 5.86 | 0.0601 | 0.2028 | 0.4167 | 0.0002 | 0.784 |
| 56 | 5.94 | 0.0902 | 0.2841 | 0.5789 | 0.0000 | 0.560 |
| 57 | 6.05 | 0.0794 | 0.2516 | 0.5132 | 0.0005 | 0.631 |
| 58 | 6.11 | 0.1044 | 0.3186 | 0.6474 | 0.0003 | 0.499 |
| 59 | 6.19 | 0.0696 | 0.2227 | 0.4541 | 0.0002 | 0.714 |
| 60 | 6.30 | 0.1080 | 0.3369 | 0.6863 | 0.0001 | 0.472 |
| 61 | 6.32 | 0.1024 | 0.3121 | 0.6326 | 0.0001 | 0.510 |
| 62 | 6.40 | 0.0574 | 0.2002 | 0.4143 | 0.0003 | 0.794 |
| 63 | 6.56 | 0.0711 | 0.2296 | 0.4699 | 0.0004 | 0.692 |
| 64 | 6.64 | 0.0654 | 0.2157 | 0.4432 | 0.0001 | 0.738 |
| 65 | 6.75 | 0.0788 | 0.2474 | 0.5042 | 0.0005 | 0.642 |
| 66 | 6.76 | 0.0750 | 0.2355 | 0.4796 | 0.0004 | 0.675 |
| 67 | 6.82 | 0.0683 | 0.2270 | 0.4669 | 0.0000 | 0.701 |
| 68 | 6.87 | 0.0716 | 0.2275 | 0.4639 | 0.0001 | 0.699 |
| 69 | 6.92 | 0.0609 | 0.1998 | 0.4089 | 0.0001 | 0.796 |
| 70 | 7.06 | 0.0629 | 0.2032 | 0.4177 | 0.0003 | 0.782 |
| 71 | 7.13 | 0.0693 | 0.2324 | 0.4827 | 0.0002 | 0.684 |
| 72 | 7.20 | 0.0760 | 0.2588 | 0.5355 | 0.0004 | 0.614 |
| 73 | 7.24 | 0.0691 | 0.2259 | 0.4650 | 0.0003 | 0.704 |
| 74 | 7.38 | 0.0916 | 0.2705 | 0.5459 | 0.0009 | 0.586 |
| 75 | 7.40 | 0.0682 | 0.2238 | 0.4612 | 0.0005 | 0.709 |
| 76 | 7.43 | 0.0682 | 0.2244 | 0.4626 | 0.0006 | 0.708 |
| 77 | 7.60 | 0.0701 | 0.2179 | 0.4445 | 0.0005 | 0.729 |
| 78 | 7.63 | 0.0699 | 0.2189 | 0.4467 | 0.0008 | 0.724 |
| 79 | 7.93 | 0.0748 | 0.2249 | 0.4561 | 0.0021 | 0.701 |
| 80 | 8.01 | 0.0802 | 0.2437 | 0.4949 | 0.0006 | 0.652 |
| 81 | 8.27 | 0.0840 | 0.2655 | 0.5427 | 0.0006 | 0.598 |
| 82 | 8.30 | 0.0906 | 0.2857 | 0.5839 | 0.0017 | 0.554 |
| 83 | 8.62 | 0.1034 | 0.3115 | 0.6295 | 0.0001 | 0.511 |
| 84 | 8.63 | 0.1021 | 0.3101 | 0.6279 | 0.0002 | 0.513 |
| 85 | 8.88 | 0.0993 | 0.2879 | 0.5801 | 0.0005 | 0.552 |
| 86 | 8.94 | 0.1116 | 0.3201 | 0.6443 | 0.0003 | 0.497 |
| 87 | 9.52 | 0.0580 | 0.1637 | 0.3294 | 0.0000 | 0.972 |
| 88 | 9.60 | 0.0574 | 0.1605 | 0.3226 | 0.0000 | 0.991 |
| 89 | 9.67 | 0.0591 | 0.1662 | 0.3341 | 0.0002 | 0.956 |
| 90 | 9.80 | 0.0646 | 0.1754 | 0.3507 | 0.0011 | 0.902 |
| 91 | 9.91 | 0.0555 | 0.1574 | 0.3175 | 0.0028 | 0.994 |
| 92 | 9.92 | 0.0645 | 0.1786 | 0.3587 | 0.0031 | 0.876 |
| 93 | 10.12 | 0.0641 | 0.1814 | 0.3644 | 0.0083 | 0.839 |
| 94 | 10.23 | 0.0672 | 0.1926 | 0.3884 | 0.0094 | 0.788 |
| 95 | 10.25 | 0.0797 | 0.2214 | 0.4446 | 0.0123 | 0.681 |
| 96 | 10.26 | 0.0668 | 0.1868 | 0.3762 | 0.0060 | 0.826 |
| 97 | 10.29 | 0.0579 | 0.1691 | 0.3429 | 0.0003 | 0.939 |
| 98 | 10.41 | 0.0651 | 0.1837 | 0.3703 | 0.0062 | 0.838 |
| 99 | 10.44 | 0.0751 | 0.2147 | 0.4334 | 0.0037 | 0.729 |
| 100 | 10.49 | 0.0766 | 0.2084 | 0.4168 | 0.0050 | 0.746 |
| 101 | 10.68 | 0.0774 | 0.2173 | 0.4377 | 0.0054 | 0.715 |
| 102 | 10.74 | 0.0735 | 0.2069 | 0.4169 | 0.0037 | 0.756 |
| 103 | 10.88 | 0.0598 | 0.1684 | 0.3397 | 0.0094 | 0.895 |
| 104 | 10.93 | 0.0893 | 0.2596 | 0.5268 | 0.0017 | 0.609 |
| 105 | 10.96 | 0.0512 | 0.1500 | 0.3043 | 0.0080 | 1.01 |
| 106 | 11.05 | 0.0599 | 0.1730 | 0.3504 | 0.0232 | 0.811 |
| 107 | 11.17 | 0.0540 | 0.1484 | 0.2981 | 0.0034 | 1.05 |
| 108 | 11.21 | 0.0574 | 0.1675 | 0.3392 | 0.0020 | 0.939 |
| 109 | 11.28 | 0.0653 | 0.1898 | 0.3843 | 0.0006 | 0.836 |
| 110 | 11.42 | 0.0623 | 0.1663 | 0.3328 | 0.0044 | 0.932 |
| 111 | 11.86 | 0.0938 | 0.2571 | 0.5157 | 0.0000 | 0.619 |
| 112 | 11.89 | 0.1042 | 0.2813 | 0.5626 | 0.0308 | 0.510 |
| 113 | 12.07 | 0.1440 | 0.3972 | 0.7963 | 0.0000 | 0.401 |
| 114 | 12.09 | 0.1345 | 0.3723 | 0.7473 | 0.0002 | 0.427 |
| 115 | 12.96 | 0.1781 | 0.4467 | 0.8872 | 0.0000 | 0.356 |
| 116 | 12.98 | 0.1757 | 0.4343 | 0.8598 | 0.0001 | 0.366 |
| 117 | 13.05 | 0.2145 | 0.5634 | 1.1313 | 0.0051 | 0.280 |
| 118 | 13.07 | 0.3769 | 0.8845 | 1.7390 | 0.0033 | 0.179 |
| 119 | 13.36 | 0.1467 | 0.3961 | 0.7944 | 0.0001 | 0.402 |
| 120 | 13.80 | 0.1811 | 0.4603 | 0.9139 | 0.0040 | 0.343 |
| 121 | 13.99 | 0.1732 | 0.4275 | 0.8448 | 0.0006 | 0.372 |
| 122 | 14.07 | 0.1901 | 0.4369 | 0.8518 | 0.0000 | 0.364 |
| 123 | 14.12 | 0.1496 | 0.3710 | 0.7339 | 0.0000 | 0.429 |
| 124 | 14.23 | 0.1855 | 0.4294 | 0.8395 | 0.0002 | 0.370 |
| 125 | 14.25 | 0.1534 | 0.3793 | 0.7485 | 0.0004 | 0.419 |
| 126 | 14.33 | 0.2049 | 0.4671 | 0.9091 | 0.0001 | 0.341 |
| 127 | 14.50 | 0.1906 | 0.4338 | 0.8448 | 0.0000 | 0.367 |
| 128 | 14.53 | 0.1637 | 0.3774 | 0.7377 | 0.0000 | 0.422 |
| 129 | 14.96 | 0.1809 | 0.4285 | 0.8388 | 0.0001 | 0.371 |
| 130 | 15.39 | 0.2575 | 0.5911 | 1.1473 | 0.0001 | 0.269 |
| 131 | 16.35 | 0.2068 | 0.4507 | 0.8641 | 0.0004 | 0.353 |
| 132 | 16.96 | 0.2957 | 0.6141 | 1.1636 | 0.0025 | 0.258 |
| 133 | 17.00 | 0.2282 | 0.4726 | 0.8945 | 0.0045 | 0.334 |
| 134 | 17.72 | 0.2808 | 0.5493 | 1.0267 | 0.0081 | 0.286 |
| 135 | 17.82 | 0.0988 | 0.2446 | 0.4794 | 0.0069 | 0.633 |
| 136 | 17.84 | 0.1016 | 0.2411 | 0.4690 | 0.0054 | 0.646 |
| 137 | 17.95 | 0.1663 | 0.3350 | 0.6299 | 0.0014 | 0.473 |
| 138 | 18.08 | 0.2308 | 0.4605 | 0.8642 | 0.0017 | 0.344 |
| 139 | 18.36 | 0.1039 | 0.2249 | 0.4291 | 0.0121 | 0.672 |
| 140 | 18.39 | 0.1229 | 0.2618 | 0.4977 | 0.0097 | 0.586 |
| 141 | 18.91 | 0.1904 | 0.4389 | 0.8471 | 0.0191 | 0.348 |
| 142 | 18.92 | 0.1929 | 0.4328 | 0.8312 | 0.0191 | 0.352 |
| 143 | 19.24 | 0.1994 | 0.4018 | 0.7535 | 0.0056 | 0.391 |
| 144 | 19.46 | 0.1210 | 0.2274 | 0.4195 | 0.0032 | 0.690 |
| 145 | 19.49 | 0.1373 | 0.2553 | 0.4697 | 0.0030 | 0.616 |
| 146 | 20.04 | 0.1172 | 0.2260 | 0.4181 | 0.0015 | 0.700 |
| 147 | 20.04 | 0.1369 | 0.2624 | 0.4850 | 0.0020 | 0.602 |
| 148 | 20.33 | 0.1172 | 0.2171 | 0.3981 | 0.0006 | 0.731 |
| 149 | 20.34 | 0.1167 | 0.2232 | 0.4119 | 0.0009 | 0.710 |
| 150 | 20.50 | 0.2345 | 0.4042 | 0.7299 | 0.0085 | 0.386 |

Over the whole mesh at 300 K, with the branches numbered by frequency and the means weighted by heat capacity:

| Branch | Mean THz | Heat capacity (kJ/(m³ K)) | Mean speed (km/s) | Mean width (THz) | Particle conductivity (mW/(m K)) |
| --- | --- | --- | --- | --- | --- |
| 1 | 0.99 | 19.5 | 1.331 | 0.2751 | 22.2 |
| 2 | 1.13 | 19.5 | 1.137 | 0.2505 | 11.5 |
| 3 | 1.29 | 19.5 | 1.060 | 0.1535 | 13.4 |
| 4 | 1.41 | 19.6 | 0.967 | 0.1684 | 8.2 |
| 5 | 1.54 | 19.6 | 0.999 | 0.1863 | 11.5 |
| 6 | 1.64 | 19.6 | 0.925 | 0.2161 | 7.7 |
| 7 | 1.79 | 19.6 | 0.752 | 0.2420 | 3.0 |
| 8 | 1.89 | 19.6 | 0.714 | 0.2520 | 2.9 |
| 9 | 1.99 | 19.6 | 0.784 | 0.2428 | 3.6 |
| 10 | 2.07 | 19.5 | 0.666 | 0.2172 | 2.7 |
| 11 | 2.17 | 19.5 | 0.560 | 0.2026 | 2.1 |
| 12 | 2.23 | 19.5 | 0.535 | 0.1842 | 2.2 |
| 13 | 2.34 | 19.5 | 0.539 | 0.1916 | 1.9 |
| 14 | 2.42 | 19.5 | 0.605 | 0.1641 | 2.9 |
| 15 | 2.50 | 19.5 | 0.654 | 0.1643 | 3.6 |
| 16 | 2.57 | 19.4 | 0.498 | 0.1937 | 1.7 |
| 17 | 2.64 | 19.4 | 0.536 | 0.1926 | 1.9 |
| 18 | 2.72 | 19.4 | 0.506 | 0.1926 | 1.7 |
| 19 | 2.85 | 19.4 | 0.444 | 0.1786 | 1.4 |
| 20 | 2.91 | 19.4 | 0.444 | 0.1998 | 1.2 |
| 21 | 2.99 | 19.4 | 0.372 | 0.2031 | 0.8 |
| 22 | 3.05 | 19.3 | 0.448 | 0.2215 | 1.3 |
| 23 | 3.11 | 19.3 | 0.469 | 0.2161 | 1.4 |
| 24 | 3.18 | 19.3 | 0.383 | 0.2012 | 0.9 |
| 25 | 3.25 | 19.3 | 0.409 | 0.1932 | 1.3 |
| 26 | 3.31 | 19.3 | 0.404 | 0.1854 | 1.2 |
| 27 | 3.38 | 19.2 | 0.426 | 0.1812 | 1.3 |
| 28 | 3.45 | 19.2 | 0.409 | 0.1864 | 1.1 |
| 29 | 3.54 | 19.2 | 0.461 | 0.1779 | 1.4 |
| 30 | 3.61 | 19.2 | 0.394 | 0.1801 | 1.0 |
| 31 | 3.67 | 19.2 | 0.376 | 0.1801 | 0.9 |
| 32 | 3.73 | 19.1 | 0.449 | 0.1952 | 1.3 |
| 33 | 3.81 | 19.1 | 0.343 | 0.1962 | 0.8 |
| 34 | 3.88 | 19.1 | 0.280 | 0.1849 | 0.6 |
| 35 | 3.95 | 19.1 | 0.350 | 0.1963 | 0.9 |
| 36 | 4.04 | 19.1 | 0.409 | 0.2044 | 1.0 |
| 37 | 4.14 | 19.0 | 0.402 | 0.2001 | 1.0 |
| 38 | 4.22 | 19.0 | 0.380 | 0.1986 | 0.9 |
| 39 | 4.33 | 19.0 | 0.375 | 0.2196 | 0.9 |
| 40 | 4.39 | 18.9 | 0.306 | 0.2275 | 0.5 |
| 41 | 4.56 | 18.9 | 0.389 | 0.2227 | 0.8 |
| 42 | 4.64 | 18.8 | 0.336 | 0.2288 | 0.6 |
| 43 | 4.72 | 18.8 | 0.368 | 0.2299 | 0.7 |
| 44 | 4.77 | 18.8 | 0.323 | 0.2328 | 0.6 |
| 45 | 4.86 | 18.8 | 0.292 | 0.2207 | 0.5 |
| 46 | 4.92 | 18.7 | 0.321 | 0.2210 | 0.6 |
| 47 | 5.00 | 18.7 | 0.287 | 0.2202 | 0.4 |
| 48 | 5.07 | 18.7 | 0.247 | 0.2181 | 0.3 |
| 49 | 5.17 | 18.6 | 0.310 | 0.2408 | 0.5 |
| 50 | 5.23 | 18.6 | 0.323 | 0.2449 | 0.6 |
| 51 | 5.32 | 18.6 | 0.428 | 0.2444 | 1.1 |
| 52 | 5.41 | 18.5 | 0.511 | 0.2454 | 1.3 |
| 53 | 5.51 | 18.5 | 0.276 | 0.2446 | 0.4 |
| 54 | 5.58 | 18.5 | 0.360 | 0.2397 | 0.8 |
| 55 | 5.80 | 18.4 | 0.303 | 0.2267 | 0.5 |
| 56 | 5.86 | 18.3 | 0.255 | 0.2316 | 0.3 |
| 57 | 6.01 | 18.3 | 0.177 | 0.2733 | 0.1 |
| 58 | 6.06 | 18.3 | 0.219 | 0.2541 | 0.2 |
| 59 | 6.14 | 18.2 | 0.198 | 0.2630 | 0.2 |
| 60 | 6.20 | 18.2 | 0.250 | 0.2771 | 0.3 |
| 61 | 6.34 | 18.1 | 0.297 | 0.2603 | 0.4 |
| 62 | 6.44 | 18.1 | 0.307 | 0.2346 | 0.5 |
| 63 | 6.55 | 18.0 | 0.173 | 0.2475 | 0.1 |
| 64 | 6.61 | 18.0 | 0.186 | 0.2671 | 0.1 |
| 65 | 6.70 | 17.9 | 0.251 | 0.2635 | 0.3 |
| 66 | 6.75 | 17.9 | 0.224 | 0.2699 | 0.2 |
| 67 | 6.89 | 17.8 | 0.238 | 0.2296 | 0.3 |
| 68 | 6.95 | 17.8 | 0.194 | 0.2376 | 0.2 |
| 69 | 7.03 | 17.8 | 0.206 | 0.2317 | 0.3 |
| 70 | 7.08 | 17.7 | 0.152 | 0.2406 | 0.1 |
| 71 | 7.17 | 17.7 | 0.262 | 0.2323 | 0.3 |
| 72 | 7.22 | 17.7 | 0.280 | 0.2349 | 0.4 |
| 73 | 7.33 | 17.6 | 0.244 | 0.2351 | 0.3 |
| 74 | 7.37 | 17.6 | 0.229 | 0.2391 | 0.3 |
| 75 | 7.45 | 17.5 | 0.249 | 0.2309 | 0.3 |
| 76 | 7.50 | 17.5 | 0.259 | 0.2379 | 0.3 |
| 77 | 7.60 | 17.5 | 0.203 | 0.2284 | 0.2 |
| 78 | 7.65 | 17.4 | 0.143 | 0.2312 | 0.1 |
| 79 | 7.94 | 17.3 | 0.238 | 0.2529 | 0.2 |
| 80 | 7.98 | 17.2 | 0.211 | 0.2552 | 0.2 |
| 81 | 8.29 | 17.1 | 0.155 | 0.2825 | 0.1 |
| 82 | 8.34 | 17.0 | 0.165 | 0.2814 | 0.1 |
| 83 | 8.62 | 16.9 | 0.257 | 0.2983 | 0.3 |
| 84 | 8.68 | 16.8 | 0.206 | 0.3057 | 0.1 |
| 85 | 8.90 | 16.7 | 0.180 | 0.3428 | 0.1 |
| 86 | 8.94 | 16.7 | 0.270 | 0.3416 | 0.3 |
| 87 | 9.42 | 16.4 | 0.303 | 0.1558 | 0.6 |
| 88 | 9.45 | 16.4 | 0.343 | 0.1468 | 0.8 |
| 89 | 9.59 | 16.3 | 0.279 | 0.1711 | 0.4 |
| 90 | 9.66 | 16.2 | 0.274 | 0.1733 | 0.4 |
| 91 | 9.82 | 16.1 | 0.152 | 0.1761 | 0.1 |
| 92 | 9.86 | 16.1 | 0.192 | 0.1827 | 0.2 |
| 93 | 10.13 | 15.9 | 0.156 | 0.2082 | 0.1 |
| 94 | 10.18 | 15.9 | 0.181 | 0.2051 | 0.2 |
| 95 | 10.24 | 15.8 | 0.143 | 0.2098 | 0.1 |
| 96 | 10.27 | 15.8 | 0.147 | 0.2124 | 0.1 |
| 97 | 10.38 | 15.8 | 0.182 | 0.2031 | 0.2 |
| 98 | 10.43 | 15.7 | 0.224 | 0.2058 | 0.2 |
| 99 | 10.52 | 15.7 | 0.225 | 0.2140 | 0.2 |
| 100 | 10.59 | 15.6 | 0.220 | 0.2047 | 0.3 |
| 101 | 10.67 | 15.6 | 0.252 | 0.2108 | 0.3 |
| 102 | 10.74 | 15.5 | 0.248 | 0.2157 | 0.3 |
| 103 | 10.88 | 15.4 | 0.226 | 0.1795 | 0.3 |
| 104 | 10.92 | 15.4 | 0.302 | 0.1849 | 0.5 |
| 105 | 11.04 | 15.3 | 0.232 | 0.2014 | 0.3 |
| 106 | 11.07 | 15.3 | 0.153 | 0.1954 | 0.1 |
| 107 | 11.27 | 15.1 | 0.390 | 0.1871 | 0.9 |
| 108 | 11.32 | 15.1 | 0.346 | 0.1846 | 0.8 |
| 109 | 11.46 | 15.0 | 0.303 | 0.1861 | 0.5 |
| 110 | 11.52 | 15.0 | 0.275 | 0.1793 | 0.4 |
| 111 | 11.91 | 14.7 | 0.164 | 0.3163 | 0.1 |
| 112 | 11.95 | 14.7 | 0.193 | 0.3237 | 0.1 |
| 113 | 12.38 | 14.4 | 0.587 | 0.3952 | 0.8 |
| 114 | 12.41 | 14.3 | 0.542 | 0.3949 | 0.7 |
| 115 | 12.99 | 13.9 | 0.114 | 0.4383 | 0.0 |
| 116 | 13.03 | 13.9 | 0.183 | 0.4334 | 0.1 |
| 117 | 13.15 | 13.8 | 0.333 | 0.5140 | 0.2 |
| 118 | 13.26 | 13.7 | 0.338 | 0.5076 | 0.2 |
| 119 | 13.70 | 13.4 | 0.545 | 0.4727 | 0.9 |
| 120 | 13.81 | 13.3 | 0.383 | 0.4890 | 0.4 |
| 121 | 14.01 | 13.2 | 0.431 | 0.4568 | 0.3 |
| 122 | 14.10 | 13.1 | 0.382 | 0.4446 | 0.3 |
| 123 | 14.19 | 13.1 | 0.480 | 0.4440 | 0.5 |
| 124 | 14.28 | 13.0 | 0.518 | 0.4356 | 0.6 |
| 125 | 14.40 | 12.9 | 0.686 | 0.4402 | 0.9 |
| 126 | 14.50 | 12.8 | 0.688 | 0.4405 | 0.9 |
| 127 | 14.78 | 12.6 | 1.086 | 0.4752 | 2.0 |
| 128 | 15.01 | 12.5 | 1.179 | 0.4939 | 2.3 |
| 129 | 15.44 | 12.1 | 1.590 | 0.4934 | 3.7 |
| 130 | 15.69 | 12.0 | 1.675 | 0.5248 | 3.7 |
| 131 | 16.15 | 11.6 | 1.340 | 0.5265 | 2.4 |
| 132 | 16.35 | 11.5 | 1.529 | 0.5396 | 2.8 |
| 133 | 16.95 | 11.1 | 0.790 | 0.5071 | 1.4 |
| 134 | 17.11 | 10.9 | 0.911 | 0.4831 | 1.3 |
| 135 | 17.68 | 10.5 | 0.368 | 0.2510 | 0.4 |
| 136 | 17.74 | 10.5 | 0.401 | 0.2844 | 0.4 |
| 137 | 18.12 | 10.2 | 0.733 | 0.2865 | 1.4 |
| 138 | 18.18 | 10.2 | 0.766 | 0.2851 | 1.6 |
| 139 | 18.47 | 10.0 | 0.381 | 0.3305 | 0.5 |
| 140 | 18.54 | 9.9 | 0.414 | 0.3199 | 0.4 |
| 141 | 18.99 | 9.6 | 0.741 | 0.3731 | 1.0 |
| 142 | 19.09 | 9.6 | 0.774 | 0.3688 | 1.0 |
| 143 | 19.52 | 9.3 | 0.841 | 0.3472 | 1.5 |
| 144 | 19.59 | 9.2 | 0.729 | 0.3227 | 1.1 |
| 145 | 19.78 | 9.1 | 0.783 | 0.3587 | 1.4 |
| 146 | 19.91 | 9.0 | 0.711 | 0.3167 | 1.1 |
| 147 | 20.14 | 8.9 | 0.424 | 0.2666 | 0.5 |
| 148 | 20.22 | 8.8 | 0.357 | 0.2645 | 0.3 |
| 149 | 20.36 | 8.7 | 0.361 | 0.2730 | 0.3 |
| 150 | 20.44 | 8.7 | 0.497 | 0.3281 | 0.6 |

The heat capacity comes to 2.44 MJ/(m³ K), and the last column to 0.193 W/(m K). The mean mode moves at 0.43 km/s and has a width of 0.25 THz, against a mean spacing between branches of 20.70/150 = 0.14 THz. Weighted by the particle conductivity, the median speed is 1.13 km/s, the median lifetime 0.82 ps and the median mean free path 0.70 nm.

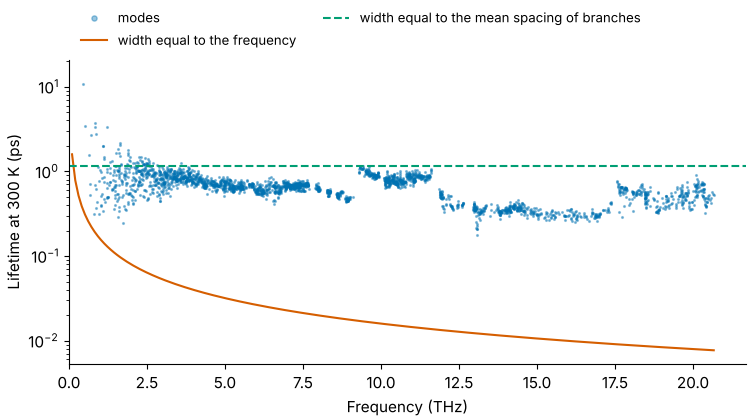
The lifetimes at 300 K of 2,500 modes of S16, picked at random from the mesh's distinct wave vectors. Modes below the dashed line overlap their neighbours, as do some above it where branches crowd. Below the solid line a mode would hardly oscillate, and none of those drawn lies there.

#### The conductivity

Conductivities are in W/(m K). x, y and z are the Cartesian axes in which the conventional cell's unit vectors are a = (−1.000, 0.000, 0.000), b = (0.000, 1.000, 0.000), c = (0.092, 0.000, −0.996).

| T (K) | xx | yy | zz | yz | xz | xy | Mean as particles | Mean between branches | Mean in total | Width ÷ frequency, capped at 100%, mean by heat capacity |
| --- | --- | --- | --- | --- | --- | --- | --- | --- | --- | --- |
| 50 | 0.703 | 1.270 | 0.662 | 0.000 | −0.042 | 0.000 | 0.799 | 0.079 | 0.879 | 1.2% |
| 100 | 0.525 | 0.902 | 0.494 | 0.000 | −0.013 | 0.000 | 0.435 | 0.206 | 0.641 | 2.0% |
| 150 | 0.528 | 0.822 | 0.494 | 0.000 | −0.002 | 0.000 | 0.315 | 0.300 | 0.615 | 2.7% |
| 200 | 0.559 | 0.808 | 0.518 | 0.000 | 0.005 | 0.000 | 0.257 | 0.371 | 0.628 | 3.4% |
| 300 | 0.608 | 0.809 | 0.563 | 0.000 | 0.014 | 0.000 | 0.193 | 0.466 | 0.660 | 4.8% |
| 400 | 0.634 | 0.808 | 0.592 | 0.000 | 0.019 | 0.000 | 0.155 | 0.523 | 0.678 | 6.2% |
| 500 | 0.649 | 0.804 | 0.612 | 0.000 | 0.022 | 0.000 | 0.128 | 0.560 | 0.688 | 7.7% |
| 600 | 0.659 | 0.800 | 0.626 | 0.000 | 0.023 | 0.000 | 0.109 | 0.585 | 0.695 | 9.1% |
| 750 | 0.669 | 0.794 | 0.641 | 0.000 | 0.025 | 0.000 | 0.089 | 0.612 | 0.702 | 11.2% |
| 900 | 0.677 | 0.789 | 0.654 | 0.000 | 0.025 | 0.000 | 0.075 | 0.631 | 0.707 | 13.4% |

At 300 K the principal values are 0.559, 0.612 and 0.809, and the terms between branches give 71% of the mean. From 300 to 600 K the mean goes as T to the power 0.07, where particles with a classical heat capacity would give −1. The value at 50 K hangs on few modes, and is the least sure.

With the heat capacity C, the mean conductivity gives the diffusivity κ/C, which sets how fast a change of temperature spreads, and the effusivity √(κC), which sets how much heat a surface takes up.

| T (K) | κ (W/(m K)) | C (MJ/(m³ K)) | Diffusivity (mm²/s) | Effusivity (W √s/(m² K)) |
| --- | --- | --- | --- | --- |
| 100 | 0.641 | 1.21 | 0.530 | 880 |
| 300 | 0.660 | 2.44 | 0.270 | 1270 |
| 600 | 0.695 | 2.80 | 0.248 | 1400 |

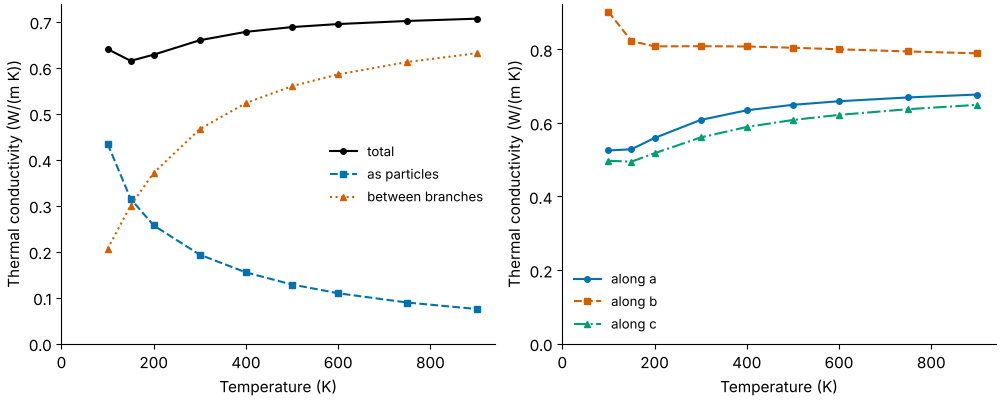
The lattice's thermal conductivity of S16, from the first run (on a mesh, with Lorentzian lines), as the mean over directions with its two parts (left), and in total along the conventional cell's axes (right).

#### Which phonons carry it

| Frequency (THz) | Particle conductivity at 300 K (mW/(m K)) |
| --- | --- |
| 0.00 to 1.03 | 36.0 |
| 1.03 to 2.07 | 48.8 |
| 2.07 to 3.10 | 25.0 |
| 3.10 to 4.14 | 14.9 |
| 4.14 to 5.17 | 7.8 |
| 5.17 to 6.21 | 5.8 |
| 6.21 to 7.24 | 3.2 |
| 7.24 to 8.28 | 2.1 |
| 8.28 to 9.31 | 1.1 |
| 9.31 to 10.35 | 3.1 |
| 10.35 to 11.38 | 4.3 |
| 11.38 to 12.42 | 1.9 |
| 12.42 to 13.45 | 1.2 |
| 13.45 to 14.48 | 4.0 |
| 14.48 to 15.52 | 7.9 |
| 15.52 to 16.55 | 8.8 |
| 16.55 to 17.59 | 3.2 |
| 17.59 to 18.62 | 4.9 |
| 18.62 to 19.66 | 5.0 |
| 19.66 to 20.69 | 4.2 |

| Mean free path up to (nm) | Share of the particle conductivity |
| --- | --- |
| 0.12 | 1.2% |
| 0.24 | 7.5% |
| 0.48 | 30.8% |
| 0.96 | 61.3% |
| 1.9 | 77.6% |
| 3.9 | 84.2% |
| 7.7 | 90.5% |
| 15 | 96.6% |

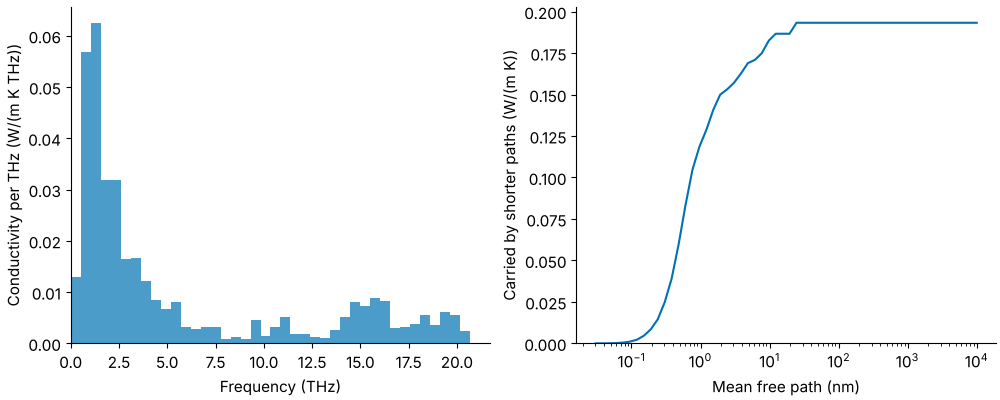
Which phonons of S16 carry the particle part of the conductivity at 300 K, by frequency (left) and accumulated over mean free path (right). Half of it comes from under 2.5 THz, and half from paths shorter than 0.70 nm.

Walls a distance L apart add a rate of about v/L to each mode. This is the mean conductivity with them, taking the terms between branches as unchanged, beside that of an isotopically pure crystal.

| T (K) | Large crystal | L = 10 nm | L = 30 nm | L = 100 nm | L = 1,000 nm | No isotopes |
| --- | --- | --- | --- | --- | --- | --- |
| 100 | 0.641 | 0.490 | 0.559 | 0.605 | 0.636 | 0.642 |
| 300 | 0.660 | 0.633 | 0.648 | 0.656 | 0.659 | 0.661 |
| 600 | 0.695 | 0.687 | 0.692 | 0.694 | 0.695 | 0.695 |

#### Convergence

At 300 K, as means over directions in W/(m K):

| Run | Wave vectors | Range of the constants (Å) | As particles | Between branches | Total |
| --- | --- | --- | --- | --- | --- |
| Main | 105 | 5.49 | 0.193 | 0.466 | 0.660 |
| Coarser mesh | 30 | 5.49 | 0.162 | 0.473 | 0.635 |
| Coarser mesh and shorter range | 30 | 4.50 | 0.171 | 0.472 | 0.643 |

The runs' differences give an error bar on the mean at 300 K. Where the finer mesh gives more, what a mesh misses is taken to go as its spacing.

| Source | Arithmetic | Change (W/(m K)) |
| --- | --- | --- |
| Mesh, carried on to an endless one | (0.660 − 0.635)/(∛(105/30) − 1) | 0.048 |
| Range of the constants | 0.643 − 0.635 | 0.008 |

The root of the sum of their squares is 0.049 W/(m K).

A finite mesh misses the longest sound waves, and relaxation times treat collisions that keep the crystal momentum as if they resisted the flow. Both tend to make the value too low, and leaving out four-phonon scattering and defects makes it too high.

### The polymorph's values

At 300 K the mean is 0.66 ± 0.05 W/(m K). That bar is the mean's alone, and covers the mesh and the range of the third-order constants, but those constants weren't tested against DFT for S16. It doesn't cover the harmonic supercell's size, four-phonon scattering, the shift of frequencies with temperature or defects, which may matter more.

At 300 K S16 conducts 0.608, 0.809 and 0.560 W/(m K) along its conventional axes a, b and c. Half of its particle part comes from mean free paths under 0.70 nm, and grains of 30 nm would bring the mean down to 0.648 W/(m K).

The potential has no spins, so magnetic order, its heat capacity and its coupling to the lattice are left out. In S16 52% of the rms force at 600 K isn't harmonic, so its values at that temperature and above are rough. For La in S16 43% of the rms force isn't harmonic at 300 K, so that element's motion is rough from there. No separate long-range electric term is added to the phonons, so the splitting of longitudinal from transverse optical modes is missing at Γ and rough near it. The values are for a perfect crystal, and assume that the phase survives at each temperature.

Further known sources of error: the mesh of k-points or wave vectors; the Lorentzian lines, which overstate the terms between branches.

## Inelastic neutron scattering of polymorph S16

The phonons here are calculated in the learned interatomic potential that was used for the structure search.

A neutron that creates a phonon loses that phonon's energy, so the scattering at each momentum transfer Q maps the spectrum. For one mode of angular frequency ω and eigenvector e, the strength is |Σ b·exp(−Q·U·Q/2)·(Q·e)/√m|²·(n + 1)·ħ/(2ω). Σ runs over the primitive cell's N atoms, b is the natural element's coherent scattering length in pymatgen's table, U the atom's mean square displacement, m its mass and n the mode's occupation. The dynamical matrix is taken at Q with the atoms' positions in its phases, so e already holds the phase factor through which the atoms interfere. S(Q, E) is the sum of the strengths in an energy bin, averaged over the directions of Q, and divided by N and by the bin's width. Modes under 0.1 THz are left out.

### Polymorph S16

The phonons are the learned potential's, from a supercell of 3100 atoms. In each of 40 shells of Q, 0.25 1/Å thick, 100 vectors were drawn at random. The table gives S(Q, E) in thousandths of fm² per meV and atom, averaged over ranges of Q in 1/Å. Empty rows are skipped. Below the optical modes the scattering comes from few of the vectors, and is the least sure. Warming fills the low modes, but its thermal factor also weakens every one-phonon line, so the warm spectrum can lie under the cold one at high energies.

| Energy (meV) | 20 K, Q 0 to 2 | 20 K, Q 2 to 4 | 20 K, Q 4 to 6 | 20 K, Q 6 to 8 | 20 K, Q 8 to 10 | 300 K, Q 2 to 10 |
| --- | --- | --- | --- | --- | --- | --- |
| 0.0 to 2.2 | 2.0 | 5.9 | 24.5 | 41.9 | 66.4 | 216.4 |
| 2.2 to 4.5 | 3.3 | 27.6 | 73.5 | 149.6 | 165.2 | 416.0 |
| 4.5 to 6.7 | 4.7 | 46.4 | 102.5 | 215.5 | 291.1 | 454.4 |
| 6.7 to 8.9 | 4.0 | 48.3 | 115.9 | 210.3 | 299.5 | 362.0 |
| 8.9 to 11.1 | 3.7 | 48.6 | 121.9 | 203.6 | 307.3 | 291.6 |
| 11.1 to 13.4 | 4.1 | 50.1 | 121.8 | 208.6 | 299.5 | 243.0 |
| 13.4 to 15.6 | 3.7 | 41.5 | 105.5 | 177.7 | 267.6 | 188.3 |
| 15.6 to 17.8 | 3.1 | 31.2 | 79.0 | 132.6 | 195.1 | 126.9 |
| 17.8 to 20.0 | 2.6 | 26.7 | 67.4 | 111.6 | 161.9 | 97.6 |
| 20.0 to 22.3 | 2.6 | 26.6 | 61.7 | 113.9 | 163.1 | 89.9 |
| 22.3 to 24.5 | 1.6 | 17.1 | 42.6 | 72.4 | 102.5 | 53.6 |
| 24.5 to 26.7 | 1.7 | 19.2 | 48.5 | 83.1 | 119.7 | 58.3 |
| 26.7 to 28.9 | 2.0 | 20.3 | 51.6 | 88.6 | 122.6 | 57.3 |
| 28.9 to 31.2 | 2.9 | 22.2 | 57.1 | 98.9 | 140.7 | 61.8 |
| 31.2 to 33.4 | 1.9 | 11.1 | 28.7 | 51.1 | 72.3 | 31.0 |
| 33.4 to 35.6 | 1.1 | 6.6 | 16.4 | 28.9 | 42.2 | 17.5 |
| 35.6 to 37.8 | 1.5 | 7.4 | 21.1 | 35.6 | 51.3 | 20.6 |
| 37.8 to 40.1 | 1.9 | 7.5 | 20.8 | 37.4 | 52.4 | 18.3 |
| 40.1 to 42.3 | 1.9 | 9.0 | 24.1 | 46.1 | 63.3 | 23.8 |
| 42.3 to 44.5 | 3.1 | 13.4 | 36.3 | 70.4 | 96.4 | 36.9 |
| 44.5 to 46.7 | 1.6 | 9.1 | 23.4 | 45.5 | 63.7 | 24.6 |
| 46.7 to 49.0 | 1.0 | 4.8 | 12.3 | 23.3 | 32.8 | 12.3 |
| 49.0 to 51.2 | 0.8 | 4.6 | 12.8 | 24.1 | 32.5 | 12.1 |
| 51.2 to 53.4 | 0.3 | 1.8 | 5.1 | 8.6 | 12.4 | 4.9 |
| 53.4 to 55.6 | 1.2 | 6.6 | 17.9 | 30.8 | 44.8 | 17.2 |
| 55.6 to 57.9 | 0.5 | 4.0 | 10.2 | 16.8 | 24.9 | 9.2 |
| 57.9 to 60.1 | 0.7 | 8.3 | 20.7 | 35.8 | 53.7 | 19.6 |
| 60.1 to 62.3 | 0.4 | 3.4 | 8.5 | 14.7 | 22.5 | 8.1 |
| 62.3 to 64.5 | 0.4 | 2.2 | 5.5 | 9.5 | 14.9 | 5.2 |
| 64.5 to 66.8 | 0.4 | 2.0 | 5.3 | 8.8 | 14.2 | 5.0 |
| 66.8 to 69.0 | 0.4 | 1.8 | 4.7 | 7.9 | 11.7 | 4.2 |
| 69.0 to 71.2 | 0.6 | 2.2 | 5.7 | 9.6 | 16.0 | 5.1 |
| 71.2 to 73.4 | 0.4 | 2.2 | 5.4 | 10.2 | 15.4 | 5.4 |
| 73.4 to 75.7 | 0.5 | 2.5 | 6.5 | 11.1 | 18.8 | 6.4 |
| 75.7 to 77.9 | 0.7 | 3.3 | 7.9 | 12.8 | 22.6 | 7.5 |
| 77.9 to 80.1 | 0.5 | 2.6 | 5.8 | 9.9 | 15.9 | 5.5 |
| 80.1 to 82.3 | 1.0 | 3.0 | 7.9 | 14.4 | 22.8 | 7.5 |
| 82.3 to 84.6 | 1.4 | 4.1 | 11.0 | 21.7 | 32.5 | 11.0 |
| 84.6 to 86.8 | 0.2 | 0.5 | 1.4 | 2.8 | 3.8 | 1.4 |

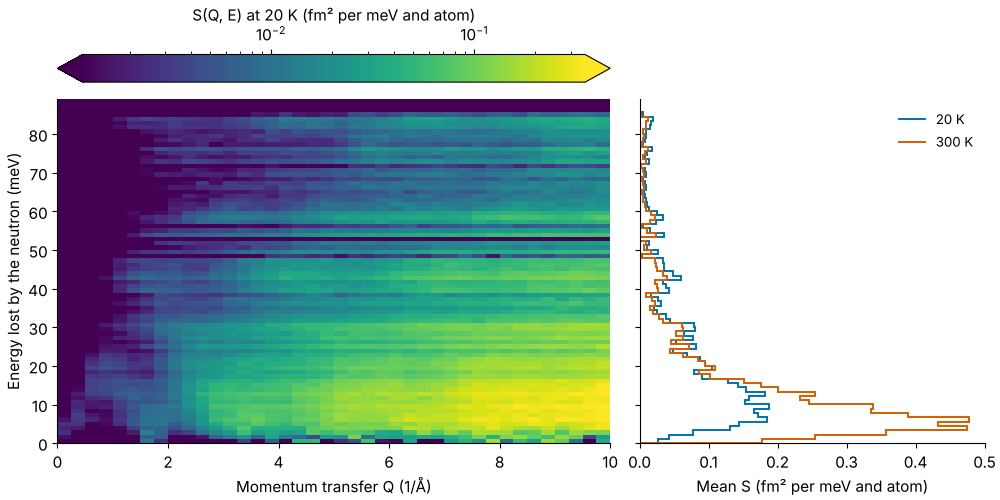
The coherent one-phonon scattering by a powder of S16 at 20 K (left, on a logarithmic scale), and its mean over Q from 2 to 10 1/Å at two temperatures (right). The speckle comes from sampling 100 vectors in each shell of Q.

These are the peaks of the mean spectrum at 20 K. A peak is a bin, 1.11 meV wide, that stands over three combined standard errors above the dip between it and any higher one. The search starts after the first bin that lies wholly above 0.1 THz, and at most the ten highest are listed.

| Energy (meV) | THz | S (fm² per meV and atom) | Standard error of S over ten batches of directions |
| --- | --- | --- | --- |
| 6.1 | 1.48 | 0.1844 | ±0.0024 |
| 9.5 | 2.29 | 0.1883 | ±0.0024 |
| 12.8 | 3.09 | 0.1817 | ±0.0020 |
| 19.5 | 4.71 | 0.1053 | ±0.0017 |
| 25.0 | 6.05 | 0.0822 | ±0.0015 |
| 27.3 | 6.59 | 0.0768 | ±0.0006 |
| 29.5 | 7.13 | 0.0799 | ±0.0009 |
| 39.5 | 9.55 | 0.0431 | ±0.0007 |
| 42.8 | 10.36 | 0.0595 | ±0.0011 |
| 54.0 | 13.05 | 0.0351 | ±0.0005 |

### Limits

As a test, six supercells were drawn from the harmonic phonons' own distribution of displacements, with zero-point motion. This is the rms force that the harmonic constants miss in them, as a share of the whole, at the first of 100, 300 and 600 K where it passes 40%. The test's supercell is smaller than the phonons', and has harmonic constants of its own. A large share need not shift an element's mean frequency much.

| T (K) | All atoms of S16 | F | Ge | La | Yb |
| --- | --- | --- | --- | --- | --- |
| 300 | 29% | 28% | 26% | 43% | 31% |
| 600 | 52% | 51% | 34% | 83% | 41% |

The bars cover the sampling alone. Incoherent scattering, absorption, scattering by several phonons and the modes' widths are left out, as is which Q and E an instrument can reach. In S16 52% of the rms force at 600 K isn't harmonic, so its values at that temperature and above are rough. For La in S16 43% of the rms force isn't harmonic at 300 K, so that element's motion is rough from there. No separate long-range electric term is added to the phonons, so the splitting of longitudinal from transverse optical modes is missing at Γ and rough near it. The potential has no spins, and magnetic scattering is left out.

## Powder patterns and thermal motion of polymorph S16

DFT here is VASP in r²SCAN+rVV10.

The phonons here are calculated in the learned interatomic potential that was used for the structure search.

A powder pattern is how a laboratory would recognise the phase. The lines' places follow from the cell by Bragg's law, λ = 2d sin θ, and their strengths from the structure factor F = Σ f·exp(−2π² g·U·g)·exp(2πi g·r), summed over the atoms. Here g is the reciprocal vector of length 1/d, r an atom's place, U its tensor of mean square displacements, and f its scattering strength. For X-rays f starts at the atomic number and falls with sin θ/λ, and for neutrons it's a fixed length, which doesn't grow with the atomic number. Both come from standard tables for neutral, natural atoms. The wavelength is set to λ = 1.5406 Å (copper Kα₁) throughout.

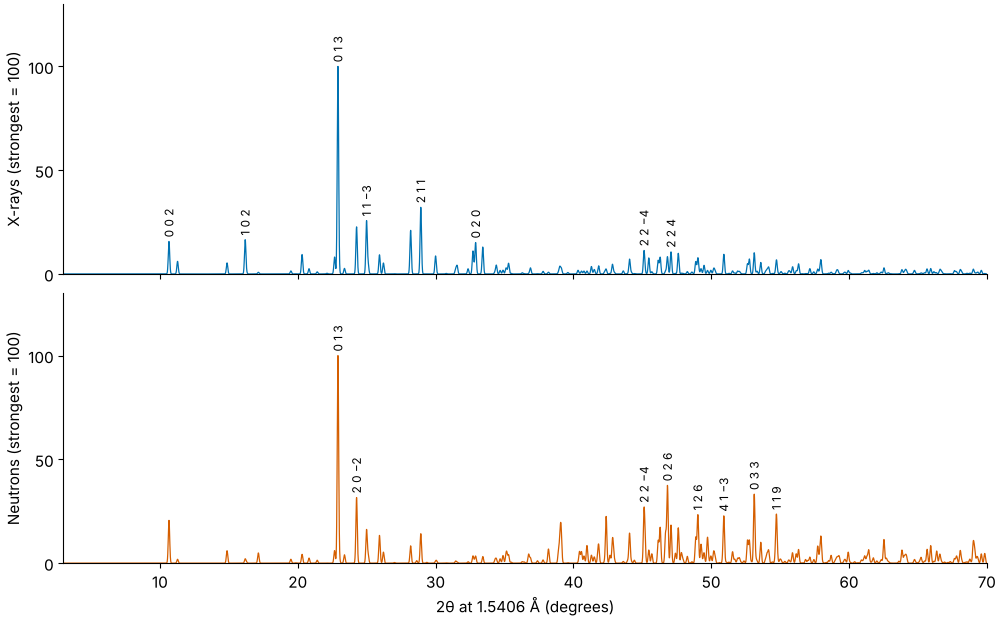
The calculated powder pattern of S16, for X-rays (top) and neutrons (bottom). Lines are given a full width of 0.12°, and some strong peaks are labelled, in the conventional cell of S16, by the reflection that adds the most at their top.

### Polymorph S16

DFT's static cell, in Pc, has a = 7.893, b = 5.350 and c = 16.379 Å, with α = 90.0°, β = 95.5° and γ = 90.0°. The thermal strain comes from the learned potential's phonons in twelve strained cells. To first order it is the elastic compliance times Σ E·γ/V, where E is a mode's energy with its zero-point part, γ its Grüneisen tensor and V the volume. At 300 K that gives −0.35%, 1.66% and 1.63% along a, b and c. The cell then has a = 7.865, b = 5.439 and c = 16.645 Å, with α = 90.0°, β = 94.8° and γ = 90.0°, which is 3.1% larger in volume. The fractional coordinates are left as DFT's.

#### Thermal motion

An atom of mass m has U = Σ E·e·e*/(m·ω²), averaged over the mesh's wave vectors and summed over the branches, where E is a mode's energy with its zero-point part and e the atom's part of its eigenvector. These come from the learned potential's harmonic phonons, on a mesh of 12×8×4. A finite mesh misses a little of the longest waves' motion. At 300 K the distinct sites have the following, in Å², with B = 8π²U for the mean.

| Element and Wyckoff letter | x | y | z | Least U | Middle | Greatest | Mean U | B |
| --- | --- | --- | --- | --- | --- | --- | --- | --- |
| F a | 0.5923 | 0.3519 | 0.7581 | 0.0074 | 0.0161 | 0.0539 | 0.0258 | 2.04 |
| F a | 0.4371 | 0.5933 | 0.8606 | 0.0080 | 0.0124 | 0.0226 | 0.0143 | 1.13 |
| F a | 0.5355 | 0.5074 | 0.5109 | 0.0074 | 0.0185 | 0.0281 | 0.0180 | 1.42 |
| F a | 0.3734 | 0.0113 | 0.7051 | 0.0075 | 0.0185 | 0.0382 | 0.0214 | 1.69 |
| F a | 0.9923 | 0.4618 | 0.5232 | 0.0113 | 0.0152 | 0.0296 | 0.0187 | 1.48 |
| F a | 0.2609 | 0.7505 | 0.5528 | 0.0095 | 0.0177 | 0.0279 | 0.0183 | 1.45 |
| F a | 0.5666 | 0.0430 | 0.5414 | 0.0082 | 0.0169 | 0.0289 | 0.0180 | 1.42 |
| F a | 0.2951 | 0.5110 | 0.6979 | 0.0079 | 0.0163 | 0.0319 | 0.0187 | 1.48 |
| F a | 0.9744 | 0.9452 | 0.4959 | 0.0088 | 0.0187 | 0.0343 | 0.0206 | 1.63 |
| F a | 0.0296 | 0.2442 | 0.7232 | 0.0078 | 0.0134 | 0.0163 | 0.0125 | 0.99 |
| F a | 0.1601 | 0.9186 | 0.8273 | 0.0078 | 0.0130 | 0.0191 | 0.0133 | 1.05 |
| F a | 0.7185 | 0.7475 | 0.9272 | 0.0065 | 0.0165 | 0.0193 | 0.0141 | 1.12 |
| F a | 0.2839 | 0.7879 | 0.9763 | 0.0074 | 0.0134 | 0.0208 | 0.0138 | 1.09 |
| F a | 0.8632 | 0.5773 | 0.7957 | 0.0078 | 0.0134 | 0.0273 | 0.0161 | 1.28 |
| F a | 0.8442 | 0.1096 | 0.8399 | 0.0117 | 0.0174 | 0.0206 | 0.0166 | 1.31 |
| F a | 0.4773 | 0.0598 | 0.8913 | 0.0078 | 0.0121 | 0.0274 | 0.0158 | 1.25 |
| F a | 0.1323 | 0.4122 | 0.8821 | 0.0076 | 0.0129 | 0.0171 | 0.0125 | 0.99 |
| F a | 0.7713 | 0.4429 | 0.6495 | 0.0084 | 0.0188 | 0.0277 | 0.0183 | 1.44 |
| F a | 0.7476 | 0.9898 | 0.6944 | 0.0078 | 0.0147 | 0.0270 | 0.0165 | 1.30 |
| Ge a | 0.0432 | 0.7473 | 0.5886 | 0.0097 | 0.0114 | 0.0147 | 0.0119 | 0.94 |
| Ge a | 0.5009 | 0.7743 | 0.9512 | 0.0058 | 0.0069 | 0.0076 | 0.0068 | 0.53 |
| Ge a | 0.8138 | 0.2772 | 0.7463 | 0.0053 | 0.0073 | 0.0138 | 0.0088 | 0.69 |
| La a | 0.5152 | 0.7097 | 0.6414 | 0.0068 | 0.0073 | 0.0112 | 0.0084 | 0.67 |
| Yb a | 0.0018 | 0.7525 | 0.9092 | 0.0061 | 0.0070 | 0.0101 | 0.0078 | 0.61 |
| Yb a | 0.2945 | 0.2555 | 0.7988 | 0.0060 | 0.0068 | 0.0082 | 0.0070 | 0.56 |

| T (K) | Mean U of F | Mean U of Ge | Mean U of La | Mean U of Yb |
| --- | --- | --- | --- | --- |
| 0 | 0.0043 | 0.0016 | 0.0012 | 0.0010 |
| 100 | 0.0071 | 0.0034 | 0.0030 | 0.0027 |
| 200 | 0.0119 | 0.0062 | 0.0057 | 0.0050 |
| 300 | 0.0170 | 0.0091 | 0.0084 | 0.0074 |
| 400 | 0.0223 | 0.0121 | 0.0112 | 0.0098 |
| 600 | 0.0330 | 0.0180 | 0.0167 | 0.0147 |
| 900 | 0.0493 | 0.0270 | 0.0250 | 0.0220 |

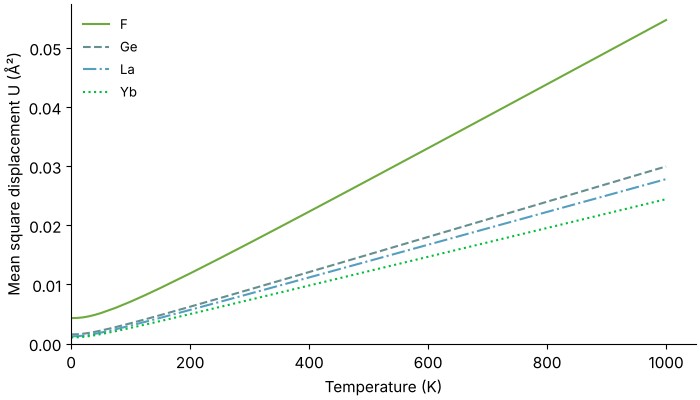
The harmonic mean square displacement along one direction in S16, averaged over directions and over each element's atoms. What remains at 0 K is zero-point motion.

#### The strongest X-ray line, worked through

For 0 1 3, d = 3.8772 Å, so 2θ = 22.92° and sin θ/λ = 0.1290 per Å. Each element's sum is over its atoms in the calculated cell of 50, and holds their phases and thermal factors.

| Element | f (electrons) | Sum, real part | Imaginary part |
| --- | --- | --- | --- |
| F | 7.89 | −4.744 | 0.622 |
| Ge | 28.36 | −5.460 | −1.249 |
| La | 49.94 | −0.877 | −1.701 |
| Yb | 64.05 | −3.160 | −1.298 |

Adding f times each sum gives |F| = 481.3 electrons. The line's strength is |F|² times the number of equivalent reflections, 4, times the Lorentz and polarisation factor (1 + cos²2θ)/(sin²θ·cos θ) = 47.8. Neutrons have the same form without the factor 1 + cos²2θ.

#### Lines

From 2θ = 3.1° to 70°, 182 distinct reflections reach 1% of the strongest for X-rays or for neutrons. These are the 150 strongest. Reflections that overlap are listed apart.

| h k l | d (Å) | 2θ (°) | Equivalents | X-ray F (electrons) | X-ray strength (strongest = 100) | Neutron F (fm) | Neutron strength (strongest = 100) |
| --- | --- | --- | --- | --- | --- | --- | --- |
| 0 0 2 | 8.2930 | 10.66 | 2 | 123.0 | 15.6 | 37.4 | 20.6 |
| 1 0 0 | 7.8374 | 11.28 | 2 | 81.2 | 6.1 | 11.9 | 1.9 |
| 1 0 −2 | 5.9520 | 14.87 | 2 | 100.5 | 5.3 | 28.1 | 6.0 |
| 1 0 2 | 5.4706 | 16.19 | 2 | 192.7 | 16.4 | 17.7 | 2.0 |
| 0 1 1 | 5.1680 | 17.14 | 4 | 31.9 | 0.8 | 20.7 | 4.9 |
| 0 1 2 | 4.5479 | 19.50 | 4 | 49.2 | 1.5 | 14.5 | 1.9 |
| 1 1 −1 | 4.3675 | 20.32 | 4 | 130.0 | 9.4 | 22.7 | 4.3 |
| 1 1 1 | 4.2633 | 20.82 | 4 | 69.3 | 2.5 | 17.7 | 2.5 |
| 2 0 0 | 3.9187 | 22.67 | 2 | 192.0 | 8.1 | 42.5 | 6.0 |
| 0 1 3 | 3.8772 | 22.92 | 4 | 481.3 | 100.0 | 123.6 | 100.0 |
| 1 0 −4 | 3.7999 | 23.39 | 2 | 113.8 | 2.7 | 35.8 | 4.0 |
| 2 0 −2 | 3.6644 | 24.27 | 2 | 344.2 | 22.7 | 103.9 | 31.6 |
| 1 1 −3 | 3.5598 | 24.99 | 4 | 265.3 | 25.3 | 53.7 | 15.9 |
| 1 0 4 | 3.5438 | 25.11 | 2 | 159.8 | 4.6 | 37.6 | 3.9 |
| 2 0 2 | 3.4330 | 25.93 | 2 | 235.5 | 9.2 | 72.0 | 13.4 |
| 1 1 3 | 3.3963 | 26.22 | 4 | 127.5 | 5.3 | 32.4 | 5.3 |
| 2 1 −1 | 3.1628 | 28.19 | 4 | 274.5 | 21.0 | 43.5 | 8.3 |
| 2 1 1 | 3.0838 | 28.93 | 4 | 348.6 | 32.1 | 58.2 | 14.2 |
| 2 0 −4 | 2.9760 | 30.00 | 2 | 265.2 | 8.6 | 20.3 | 0.8 |
| 2 1 −3 | 2.8414 | 31.46 | 4 | 106.4 | 2.5 | 16.6 | 1.0 |
| 0 1 5 | 2.8320 | 31.57 | 4 | 133.4 | 3.9 | 11.3 | 0.5 |
| 0 0 6 | 2.7643 | 32.36 | 2 | 155.0 | 2.5 | 20.1 | 0.7 |
| 2 0 4 | 2.7353 | 32.71 | 2 | 326.7 | 10.8 | 45.1 | 3.4 |
| 1 1 −5 | 2.7269 | 32.82 | 4 | 97.8 | 1.9 | 16.4 | 0.9 |
| 0 2 0 | 2.7194 | 32.91 | 2 | 384.1 | 14.8 | 44.5 | 3.3 |
| 1 0 −6 | 2.6787 | 33.42 | 2 | 286.3 | 7.9 | 19.9 | 0.6 |
| 2 1 3 | 2.6781 | 33.43 | 4 | 160.3 | 5.0 | 28.3 | 2.6 |
| 2 1 −4 | 2.6107 | 34.32 | 4 | 47.6 | 0.4 | 22.5 | 1.5 |
| 1 1 5 | 2.6042 | 34.41 | 4 | 151.1 | 4.1 | 25.4 | 1.9 |
| 0 2 2 | 2.5840 | 34.69 | 4 | 97.3 | 1.7 | 26.5 | 2.1 |
| 1 2 0 | 2.5691 | 34.90 | 4 | 101.6 | 1.8 | 35.3 | 3.7 |
| 3 0 −2 | 2.5542 | 35.11 | 2 | 163.2 | 2.3 | 44.1 | 2.8 |
| 1 2 −1 | 2.5495 | 35.17 | 4 | 82.5 | 1.2 | 38.2 | 4.2 |
| 1 0 6 | 2.5406 | 35.30 | 2 | 244.2 | 5.1 | 52.2 | 3.9 |
| 2 1 4 | 2.4437 | 36.75 | 4 | 23.5 | 0.1 | 38.2 | 3.9 |
| 1 2 2 | 2.4351 | 36.88 | 4 | 118.2 | 2.2 | 27.1 | 2.0 |
| 2 1 −5 | 2.3780 | 37.80 | 4 | 92.3 | 1.3 | 24.6 | 1.5 |
| 1 2 −3 | 2.3548 | 38.19 | 4 | 19.4 | 0.1 | 31.6 | 2.5 |
| 2 0 −6 | 2.3542 | 38.20 | 2 | 95.8 | 0.7 | 56.7 | 4.0 |
| 3 1 −2 | 2.3119 | 38.92 | 4 | 72.5 | 0.7 | 47.8 | 5.5 |
| 3 1 1 | 2.3072 | 39.01 | 4 | 134.5 | 2.5 | 30.8 | 2.3 |
| 1 2 3 | 2.3056 | 39.04 | 4 | 77.6 | 0.8 | 58.0 | 8.1 |
| 1 1 6 | 2.3019 | 39.10 | 4 | 98.3 | 1.3 | 73.8 | 13.1 |
| 3 0 −4 | 2.2995 | 39.14 | 2 | 150.7 | 1.6 | 50.1 | 3.0 |
| 2 2 0 | 2.2341 | 40.34 | 4 | 116.2 | 1.7 | 9.3 | 0.2 |
| 2 2 −1 | 2.2283 | 40.45 | 4 | 19.4 | 0.0 | 46.4 | 4.9 |
| 2 1 5 | 2.2207 | 40.59 | 4 | 101.3 | 1.3 | 44.4 | 4.4 |
| 1 2 −4 | 2.2114 | 40.77 | 4 | 105.3 | 1.4 | 39.3 | 3.4 |
| 2 2 1 | 2.2002 | 40.99 | 4 | 107.1 | 1.4 | 62.1 | 8.5 |
| 2 2 −2 | 2.1837 | 41.31 | 4 | 171.8 | 3.6 | 42.0 | 3.8 |
| 2 0 6 | 2.1742 | 41.50 | 2 | 146.3 | 1.3 | 41.3 | 1.8 |
| 2 1 −6 | 2.1605 | 41.78 | 4 | 51.2 | 0.3 | 38.7 | 3.2 |
| 1 2 4 | 2.1574 | 41.84 | 4 | 178.6 | 3.8 | 59.8 | 7.6 |
| 2 2 2 | 2.1316 | 42.37 | 4 | 119.0 | 1.6 | 57.6 | 6.9 |
| 3 0 4 | 2.1308 | 42.38 | 2 | 108.1 | 0.7 | 123.3 | 15.8 |
| 3 1 −4 | 2.1180 | 42.66 | 4 | 51.2 | 0.3 | 43.0 | 3.8 |
| 3 1 3 | 2.1095 | 42.83 | 4 | 198.8 | 4.4 | 67.0 | 9.1 |
| 2 2 −3 | 2.1069 | 42.89 | 4 | 62.2 | 0.4 | 49.3 | 5.0 |
| 0 2 5 | 2.1030 | 42.97 | 4 | 79.3 | 0.7 | 27.3 | 1.5 |
| 1 1 7 | 2.0529 | 44.08 | 4 | 260.0 | 7.1 | 86.2 | 14.4 |
| 2 2 −4 | 2.0075 | 45.13 | 4 | 330.7 | 10.9 | 113.0 | 23.8 |
| 1 2 5 | 2.0045 | 45.20 | 4 | 105.7 | 1.1 | 63.9 | 7.6 |
| 3 1 −5 | 1.9930 | 45.47 | 4 | 281.1 | 7.7 | 58.7 | 6.3 |
| 3 0 −6 | 1.9840 | 45.69 | 2 | 145.7 | 1.0 | 49.9 | 2.3 |
| 3 1 4 | 1.9840 | 45.69 | 4 | 21.5 | 0.0 | 35.1 | 2.2 |
| 2 1 −7 | 1.9653 | 46.15 | 4 | 249.0 | 5.9 | 70.6 | 8.9 |
| 1 0 8 | 1.9638 | 46.19 | 2 | 130.8 | 0.8 | 50.6 | 2.3 |
| 4 0 0 | 1.9593 | 46.30 | 2 | 411.7 | 8.0 | 138.0 | 17.0 |
| 4 0 −2 | 1.9439 | 46.69 | 2 | 170.2 | 1.3 | 127.2 | 14.2 |
| 0 2 6 | 1.9386 | 46.83 | 4 | 292.5 | 7.8 | 135.9 | 32.2 |
| 0 1 8 | 1.9373 | 46.86 | 4 | 79.8 | 0.6 | 58.2 | 5.9 |
| 2 2 4 | 1.9285 | 47.09 | 4 | 343.1 | 10.6 | 103.0 | 18.3 |
| 1 1 −8 | 1.9161 | 47.41 | 4 | 54.6 | 0.3 | 53.0 | 4.8 |
| 1 2 −6 | 1.9083 | 47.61 | 4 | 335.7 | 9.9 | 100.2 | 17.0 |
| 2 0 −8 | 1.9000 | 47.84 | 2 | 88.1 | 0.3 | 76.6 | 4.9 |
| 2 2 −5 | 1.8957 | 47.95 | 4 | 55.1 | 0.3 | 33.4 | 1.9 |
| 3 2 0 | 1.8839 | 48.27 | 4 | 108.3 | 1.0 | 42.7 | 3.0 |
| 3 2 −2 | 1.8617 | 48.88 | 4 | 264.1 | 5.8 | 85.5 | 11.9 |
| 1 2 6 | 1.8565 | 49.03 | 4 | 271.2 | 6.1 | 113.8 | 20.9 |
| 3 1 5 | 1.8549 | 49.07 | 4 | 166.9 | 2.3 | 43.6 | 3.1 |
| 4 1 −1 | 1.8483 | 49.26 | 4 | 176.5 | 2.5 | 72.9 | 8.5 |
| 2 1 7 | 1.8405 | 49.48 | 4 | 225.8 | 4.1 | 54.9 | 4.8 |
| 4 0 −4 | 1.8322 | 49.72 | 2 | 188.5 | 1.4 | 111.9 | 9.9 |
| 4 1 −2 | 1.8305 | 49.77 | 4 | 72.2 | 0.4 | 49.1 | 3.8 |
| 3 0 6 | 1.8235 | 49.98 | 2 | 211.0 | 1.8 | 66.5 | 3.5 |
| 4 1 1 | 1.8163 | 50.19 | 4 | 174.7 | 2.4 | 52.4 | 4.3 |
| 2 2 5 | 1.8131 | 50.28 | 4 | 65.3 | 0.3 | 31.7 | 1.6 |
| 2 1 −8 | 1.7937 | 50.87 | 4 | 26.4 | 0.1 | 40.6 | 2.5 |
| 4 1 −3 | 1.7919 | 50.92 | 4 | 353.3 | 9.4 | 118.6 | 21.3 |
| 2 0 8 | 1.7719 | 51.54 | 2 | 138.8 | 0.7 | 59.3 | 2.6 |
| 0 3 2 | 1.7711 | 51.56 | 4 | 100.9 | 0.7 | 43.2 | 2.8 |
| 1 3 −1 | 1.7599 | 51.92 | 4 | 136.6 | 1.4 | 39.7 | 2.3 |
| 3 2 −4 | 1.7559 | 52.04 | 4 | 129.3 | 1.2 | 41.6 | 2.5 |
| 3 1 −7 | 1.7376 | 52.63 | 4 | 258.5 | 4.7 | 85.7 | 10.6 |
| 1 1 −9 | 1.7333 | 52.77 | 4 | 312.7 | 6.8 | 84.8 | 10.3 |
| 0 3 3 | 1.7227 | 53.12 | 4 | 382.9 | 10.1 | 151.3 | 32.4 |
| 1 3 2 | 1.7209 | 53.18 | 4 | 65.2 | 0.3 | 33.6 | 1.6 |
| 4 1 3 | 1.7086 | 53.60 | 4 | 286.9 | 5.5 | 84.9 | 10.1 |
| 2 2 6 | 1.6982 | 53.95 | 4 | 134.3 | 1.2 | 38.2 | 2.0 |
| 3 0 −8 | 1.6950 | 54.06 | 2 | 244.1 | 2.0 | 78.9 | 4.3 |
| 1 3 −3 | 1.6918 | 54.17 | 4 | 221.0 | 3.2 | 66.2 | 6.0 |
| 3 2 4 | 1.6772 | 54.68 | 4 | 101.9 | 0.7 | 64.5 | 5.6 |
| 1 1 9 | 1.6755 | 54.74 | 4 | 315.3 | 6.4 | 122.8 | 20.3 |
| 4 1 −5 | 1.6684 | 54.99 | 4 | 53.0 | 0.2 | 34.8 | 1.6 |
| 2 1 −9 | 1.6439 | 55.88 | 4 | 118.3 | 0.9 | 44.6 | 2.6 |
| 2 3 −1 | 1.6430 | 55.92 | 4 | 211.2 | 2.7 | 44.9 | 2.6 |
| 1 3 −4 | 1.6362 | 56.17 | 4 | 94.3 | 0.5 | 40.0 | 2.1 |
| 1 2 −8 | 1.6356 | 56.19 | 4 | 133.0 | 1.1 | 33.9 | 1.5 |
| 2 3 1 | 1.6317 | 56.34 | 4 | 284.5 | 4.9 | 71.5 | 6.6 |
| 3 1 −8 | 1.6183 | 56.85 | 4 | 57.5 | 0.2 | 37.1 | 1.7 |
| 3 1 7 | 1.6102 | 57.16 | 4 | 209.7 | 2.6 | 48.0 | 2.9 |
| 3 2 −6 | 1.6028 | 57.45 | 4 | 108.9 | 0.7 | 35.4 | 1.6 |
| 1 0 10 | 1.5956 | 57.73 | 2 | 281.9 | 2.3 | 113.5 | 8.0 |
| 1 2 8 | 1.5921 | 57.87 | 4 | 119.3 | 0.8 | 39.8 | 2.0 |
| 0 3 5 | 1.5908 | 57.92 | 4 | 146.6 | 1.2 | 47.5 | 2.8 |
| 4 2 0 | 1.5897 | 57.97 | 4 | 322.2 | 5.8 | 92.2 | 10.5 |
| 1 3 −5 | 1.5715 | 58.70 | 4 | 116.4 | 0.7 | 53.0 | 3.4 |
| 2 3 3 | 1.5620 | 59.10 | 4 | 144.2 | 1.1 | 42.9 | 2.2 |
| 4 1 5 | 1.5596 | 59.19 | 4 | 163.8 | 1.4 | 42.8 | 2.2 |
| 2 2 −8 | 1.5575 | 59.28 | 4 | 36.3 | 0.1 | 49.9 | 3.0 |
| 4 2 2 | 1.5419 | 59.94 | 4 | 178.7 | 1.7 | 67.3 | 5.3 |
| 3 2 6 | 1.5145 | 61.14 | 4 | 169.5 | 1.4 | 47.0 | 2.5 |
| 5 1 −1 | 1.5111 | 61.30 | 4 | 135.2 | 0.9 | 36.9 | 1.5 |
| 5 0 −4 | 1.5089 | 61.40 | 2 | 114.5 | 0.3 | 59.5 | 2.0 |
| 3 1 −9 | 1.5080 | 61.44 | 4 | 176.5 | 1.5 | 64.7 | 4.7 |
| 3 1 8 | 1.5006 | 61.77 | 4 | 41.5 | 0.1 | 37.7 | 1.6 |
| 2 2 8 | 1.4845 | 62.51 | 4 | 51.6 | 0.1 | 42.4 | 2.0 |
| 5 1 −3 | 1.4840 | 62.54 | 4 | 241.4 | 2.8 | 93.4 | 9.6 |
| 4 1 6 | 1.4804 | 62.71 | 4 | 51.6 | 0.1 | 45.9 | 2.3 |
| 3 0 −10 | 1.4569 | 63.84 | 2 | 294.3 | 2.0 | 100.8 | 5.4 |
| 2 3 5 | 1.4537 | 64.00 | 4 | 69.5 | 0.2 | 41.7 | 1.9 |
| 4 2 4 | 1.4515 | 64.10 | 4 | 193.5 | 1.7 | 53.4 | 3.0 |
| 1 1 −11 | 1.4499 | 64.18 | 4 | 158.7 | 1.1 | 49.1 | 2.6 |
| 3 2 −8 | 1.4385 | 64.76 | 4 | 188.2 | 1.6 | 40.1 | 1.7 |
| 1 3 −7 | 1.4292 | 65.23 | 4 | 107.5 | 0.5 | 50.5 | 2.6 |
| 4 2 −6 | 1.4207 | 65.67 | 4 | 203.1 | 1.8 | 78.8 | 6.4 |
| 5 0 −6 | 1.4157 | 65.93 | 2 | 335.5 | 2.4 | 115.6 | 6.8 |
| 1 1 11 | 1.4083 | 66.32 | 4 | 122.6 | 0.6 | 40.0 | 1.6 |
| 3 1 −10 | 1.4073 | 66.37 | 4 | 41.2 | 0.1 | 69.3 | 4.8 |
| 1 3 7 | 1.4034 | 66.58 | 4 | 197.0 | 1.6 | 62.2 | 3.9 |
| 3 3 −5 | 1.3838 | 67.65 | 4 | 194.6 | 1.5 | 46.5 | 2.1 |
| 1 0 −12 | 1.3812 | 67.79 | 2 | 197.8 | 0.8 | 56.7 | 1.6 |
| 1 2 10 | 1.3762 | 68.07 | 4 | 223.6 | 2.0 | 78.1 | 5.9 |
| 4 2 −7 | 1.3640 | 68.77 | 4 | 53.9 | 0.1 | 41.3 | 1.6 |
| 0 4 0 | 1.3597 | 69.02 | 2 | 340.0 | 2.2 | 138.9 | 9.2 |
| 5 2 0 | 1.3580 | 69.11 | 4 | 98.4 | 0.4 | 75.5 | 5.4 |
| 0 4 1 | 1.3551 | 69.28 | 4 | 83.9 | 0.3 | 47.6 | 2.2 |
| 3 2 8 | 1.3539 | 69.35 | 4 | 142.6 | 0.8 | 43.1 | 1.8 |
| 3 0 10 | 1.3497 | 69.60 | 2 | 302.2 | 1.7 | 97.1 | 4.5 |
| 5 2 1 | 1.3455 | 69.85 | 4 | 75.8 | 0.2 | 70.5 | 4.7 |

### Limits

As a test, six supercells were drawn from the harmonic phonons' own distribution of displacements, with zero-point motion. This is the rms force that the harmonic constants miss in them, as a share of the whole, at the first of 100, 300 and 600 K where it passes 40%. The test's supercell is smaller than the phonons', and has harmonic constants of its own. A large share need not shift an element's mean frequency much.

| T (K) | All atoms of S16 | F | Ge | La | Yb |
| --- | --- | --- | --- | --- | --- |
| 300 | 29% | 28% | 26% | 43% | 31% |
| 600 | 52% | 51% | 34% | 83% | 41% |

Texture, absorption, anomalous scattering and diffuse scattering are left out. The neutron pattern is the nuclei's alone, with no magnetic lines. In S16 52% of the rms force at 600 K isn't harmonic, so its values at that temperature and above are rough. For La in S16 43% of the rms force isn't harmonic at 300 K, so that element's motion is rough from there. No separate long-range electric term is added to the phonons, so the splitting of longitudinal from transverse optical modes is missing at Γ and rough near it.

The expansion behind the warm cell proved to hang on the size of the strains used to find it, so that cell and its lines' angles are rough.

## Local structure and the atoms' vibrations of polymorph S16

The phonons here are calculated in the learned interatomic potential that was used for the structure search.

Total scattering and X-ray absorption fine structure see distances between atoms, blurred by vibration. Neighbours tend to move together, so the blur is less than their separate motions would give. For two atoms joined by the unit vector d, the mean square relative displacement is σ² = d·U₁·d + d·U₂·d − 2⟨(d·u₁)(d·u₂)⟩, where U is an atom's own mean square displacement and the last term is summed over all the phonons with their phases.

### Polymorph S16

The phonons are the learned potential's, from a supercell of 3100 atoms and a mesh of 12×8×4 wave vectors. Distances are those of its static structure, with no thermal expansion.

#### Near contacts

Each row is a set of contacts that symmetry makes equal, in the first shell of its two elements. Two elements are listed if their shortest distance is within 1.25 times the larger of their nearest-neighbour distances. A shell ends at the widest gap in their distances that begins within 1.35 times the shortest. σ² is in Å². The last column is the share of the two atoms' separate motion at 300 K that their moving together removes.

| Pair | Length (Å) | In the primitive cell | σ² at 20 K | σ² at 100 K | σ² at 200 K | σ² at 300 K | σ² at 450 K | σ² at 600 K | Correlation |
| --- | --- | --- | --- | --- | --- | --- | --- | --- | --- |
| Ge–F | 1.760 | 2 | 0.0018 | 0.0018 | 0.0019 | 0.0021 | 0.0026 | 0.0031 | 92% |
| Ge–F | 1.767 | 2 | 0.0019 | 0.0019 | 0.0019 | 0.0021 | 0.0026 | 0.0031 | 86% |
| Ge–F | 1.781 | 2 | 0.0019 | 0.0019 | 0.0021 | 0.0023 | 0.0028 | 0.0034 | 85% |
| Ge–F | 1.781 | 2 | 0.0020 | 0.0020 | 0.0021 | 0.0023 | 0.0029 | 0.0035 | 83% |
| Ge–F | 1.786 | 2 | 0.0020 | 0.0020 | 0.0021 | 0.0023 | 0.0029 | 0.0035 | 82% |
| Ge–F | 1.788 | 2 | 0.0020 | 0.0020 | 0.0021 | 0.0023 | 0.0028 | 0.0035 | 85% |
| Ge–F | 1.798 | 2 | 0.0020 | 0.0020 | 0.0022 | 0.0024 | 0.0030 | 0.0037 | 84% |
| Ge–F | 1.798 | 2 | 0.0020 | 0.0020 | 0.0021 | 0.0024 | 0.0030 | 0.0036 | 84% |
| Ge–F | 1.799 | 2 | 0.0020 | 0.0020 | 0.0022 | 0.0024 | 0.0030 | 0.0037 | 84% |
| Ge–F | 1.801 | 2 | 0.0021 | 0.0022 | 0.0024 | 0.0028 | 0.0036 | 0.0045 | 80% |
| Ge–F | 1.805 | 2 | 0.0021 | 0.0021 | 0.0022 | 0.0025 | 0.0031 | 0.0038 | 90% |
| Ge–F | 1.807 | 2 | 0.0021 | 0.0021 | 0.0022 | 0.0025 | 0.0031 | 0.0039 | 83% |
| Ge–F | 1.848 | 2 | 0.0023 | 0.0023 | 0.0025 | 0.0029 | 0.0037 | 0.0046 | 89% |
| Ge–F | 1.872 | 2 | 0.0024 | 0.0025 | 0.0028 | 0.0033 | 0.0042 | 0.0053 | 86% |
| Ge–F | 1.874 | 2 | 0.0024 | 0.0025 | 0.0028 | 0.0033 | 0.0043 | 0.0054 | 86% |
| La–F | 2.275 | 2 | 0.0025 | 0.0027 | 0.0032 | 0.0040 | 0.0054 | 0.0069 | 74% |
| La–F | 2.296 | 2 | 0.0028 | 0.0029 | 0.0035 | 0.0044 | 0.0060 | 0.0077 | 78% |
| La–F | 2.363 | 2 | 0.0029 | 0.0032 | 0.0040 | 0.0051 | 0.0070 | 0.0091 | 71% |
| La–F | 2.415 | 2 | 0.0028 | 0.0032 | 0.0043 | 0.0057 | 0.0079 | 0.0103 | 65% |
| La–F | 2.446 | 2 | 0.0030 | 0.0038 | 0.0054 | 0.0073 | 0.0104 | 0.0136 | 65% |
| La–F | 2.452 | 2 | 0.0033 | 0.0037 | 0.0049 | 0.0065 | 0.0091 | 0.0118 | 68% |
| La–F | 2.461 | 2 | 0.0031 | 0.0036 | 0.0050 | 0.0066 | 0.0093 | 0.0122 | 58% |
| La–F | 2.904 | 2 | 0.0114 | 0.0291 | 0.0551 | 0.0817 | 0.1219 | 0.1622 | −29% |
| Yb–F | 2.111 | 2 | 0.0023 | 0.0024 | 0.0028 | 0.0034 | 0.0045 | 0.0058 | 80% |
| Yb–F | 2.131 | 2 | 0.0024 | 0.0025 | 0.0029 | 0.0036 | 0.0048 | 0.0061 | 76% |
| Yb–F | 2.136 | 2 | 0.0025 | 0.0026 | 0.0030 | 0.0037 | 0.0049 | 0.0063 | 75% |
| Yb–F | 2.152 | 2 | 0.0025 | 0.0026 | 0.0031 | 0.0039 | 0.0053 | 0.0067 | 75% |
| Yb–F | 2.155 | 2 | 0.0026 | 0.0027 | 0.0033 | 0.0041 | 0.0055 | 0.0071 | 74% |
| Yb–F | 2.165 | 2 | 0.0026 | 0.0027 | 0.0033 | 0.0041 | 0.0056 | 0.0071 | 72% |
| Yb–F | 2.166 | 2 | 0.0025 | 0.0027 | 0.0033 | 0.0041 | 0.0056 | 0.0072 | 76% |
| Yb–F | 2.202 | 2 | 0.0028 | 0.0030 | 0.0037 | 0.0048 | 0.0066 | 0.0085 | 78% |
| Yb–F | 2.246 | 2 | 0.0027 | 0.0030 | 0.0039 | 0.0051 | 0.0070 | 0.0091 | 68% |
| Yb–F | 2.262 | 2 | 0.0028 | 0.0033 | 0.0044 | 0.0059 | 0.0082 | 0.0107 | 66% |
| Yb–F | 2.293 | 2 | 0.0027 | 0.0033 | 0.0047 | 0.0063 | 0.0089 | 0.0116 | 50% |
| Yb–F | 2.330 | 2 | 0.0031 | 0.0039 | 0.0057 | 0.0077 | 0.0110 | 0.0144 | 53% |
| Yb–F | 2.382 | 2 | 0.0036 | 0.0047 | 0.0070 | 0.0097 | 0.0139 | 0.0183 | 43% |
| Yb–F | 2.407 | 2 | 0.0039 | 0.0053 | 0.0083 | 0.0116 | 0.0169 | 0.0222 | 33% |
| Yb–F | 2.442 | 2 | 0.0043 | 0.0072 | 0.0121 | 0.0174 | 0.0255 | 0.0337 | 32% |
| Yb–F | 2.463 | 2 | 0.0042 | 0.0080 | 0.0139 | 0.0201 | 0.0296 | 0.0392 | 1% |

Where a shell is narrow, a measurement sees its thermal σ² and the static variance of its lengths added together. By kind, and split at any gap of over 0.2 Å, these are:

| Pair | Contacts in the primitive cell | Mean length (Å) | Static variance (Å²) | Thermal σ² at 20 K (Å²) | At 300 K | Range of lengths (Å) | Range of σ² at 300 K |
| --- | --- | --- | --- | --- | --- | --- | --- |
| Ge–F | 30 | 1.804 | 0.0011 | 0.0021 | 0.0025 | 1.760 to 1.874 | 0.0021 to 0.0033 |
| La–F from 2.27 Å | 14 | 2.387 | 0.0051 | 0.0029 | 0.0057 | 2.275 to 2.461 | 0.0040 to 0.0073 |
| La–F from 2.90 Å | 2 | 2.904 | 0.0000 | 0.0114 | 0.0817 | 2.904 to 2.904 | 0.0817 to 0.0817 |
| Yb–F | 32 | 2.253 | 0.0134 | 0.0030 | 0.0072 | 2.111 to 2.463 | 0.0034 to 0.0201 |

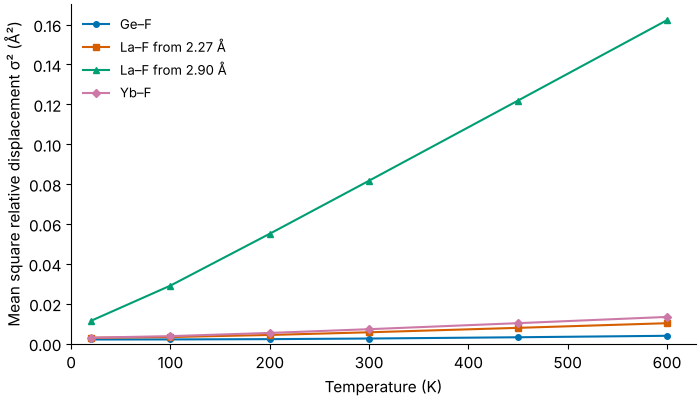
The mean σ² of each kind of near contact in S16. A stiff bond has a small value that rises slowly.

#### Pair distribution

Every pair within 13.5 Å adds a Gaussian of variance σ² at its distance. With ρᵢⱼ(r) the pairs of two elements per Å and per atom, each counted from both of its atoms, ρ the atoms per Å³ and w an element's weight, G(r) = Σ wᵢ·wⱼ·ρᵢⱼ(r)/(⟨w⟩²·r) − 4πr·ρ. Here ρ = 1/14.000. For X-rays w is taken as the atomic number, and for neutrons it is the natural element's scattering length in pymatgen's table. At 300 K, in 1/Å²:

| r (Å) | X-rays | neutrons |
| --- | --- | --- |
| 1.20 | −1.08 | −1.08 |
| 1.30 | −1.17 | −1.17 |
| 1.40 | −1.26 | −1.26 |
| 1.50 | −1.35 | −1.35 |
| 1.60 | −1.43 | −1.43 |
| 1.70 | −0.71 | −0.50 |
| 1.80 | 2.20 | 3.23 |
| 1.90 | −0.79 | −0.54 |
| 2.00 | −1.49 | −1.51 |
| 2.10 | 0.79 | 0.47 |
| 2.20 | 1.69 | 1.21 |
| 2.30 | 1.01 | 0.61 |
| 2.40 | 0.71 | 1.08 |
| 2.50 | 0.21 | 2.06 |
| 2.60 | −0.79 | 1.48 |
| 2.70 | −1.45 | 0.27 |
| 2.80 | −1.73 | −0.34 |
| 2.90 | −1.92 | −0.81 |
| 3.00 | −2.13 | −1.28 |
| 3.10 | −2.31 | −1.67 |
| 3.20 | −2.41 | −1.89 |
| 3.30 | −2.47 | −2.01 |
| 3.40 | −2.51 | −2.08 |
| 3.50 | −2.27 | −1.73 |
| 3.60 | −1.70 | −1.18 |
| 3.70 | −0.91 | −1.03 |
| 3.80 | 1.05 | −0.09 |
| 3.90 | 3.46 | 1.13 |
| 4.00 | 6.00 | 2.26 |
| 4.10 | 7.34 | 2.87 |
| 4.20 | 3.00 | 1.74 |
| 4.30 | 1.28 | 1.15 |
| 4.40 | 0.75 | 1.10 |
| 4.50 | −0.19 | 0.87 |
| 4.60 | −0.42 | 0.57 |
| 4.70 | −0.33 | 0.33 |
| 4.80 | −0.44 | 0.04 |
| 4.90 | −1.05 | −0.39 |
| 5.00 | −1.55 | −0.66 |
| 5.10 | −1.37 | −0.53 |
| 5.20 | −0.56 | −0.22 |
| 5.30 | 0.75 | 0.15 |
| 5.40 | 1.00 | 0.09 |
| 5.50 | −0.14 | −0.28 |
| 5.60 | −0.63 | −0.25 |
| 5.70 | −0.44 | −0.02 |
| 5.80 | 0.06 | 0.34 |
| 5.90 | 0.34 | 0.54 |
| 6.00 | 0.12 | 0.31 |
| 6.10 | 0.07 | −0.02 |
| 6.20 | 0.39 | −0.38 |
| 6.30 | −0.01 | −0.78 |
| 6.40 | −1.05 | −1.01 |
| 6.50 | −1.29 | −0.86 |
| 6.60 | −0.54 | −0.45 |
| 6.70 | 0.17 | −0.11 |
| 6.80 | −0.13 | −0.08 |
| 6.90 | −0.58 | −0.07 |
| 7.00 | −0.76 | −0.12 |
| 7.10 | −0.99 | −0.31 |
| 7.20 | −1.44 | −0.54 |
| 7.30 | −1.83 | −0.76 |
| 7.40 | −1.59 | −0.86 |
| 7.50 | −0.69 | −0.72 |
| 7.60 | −0.03 | −0.45 |
| 7.70 | 0.41 | 0.00 |
| 7.80 | 1.43 | 0.79 |
| 7.90 | 1.81 | 1.27 |
| 8.00 | 0.94 | 1.05 |

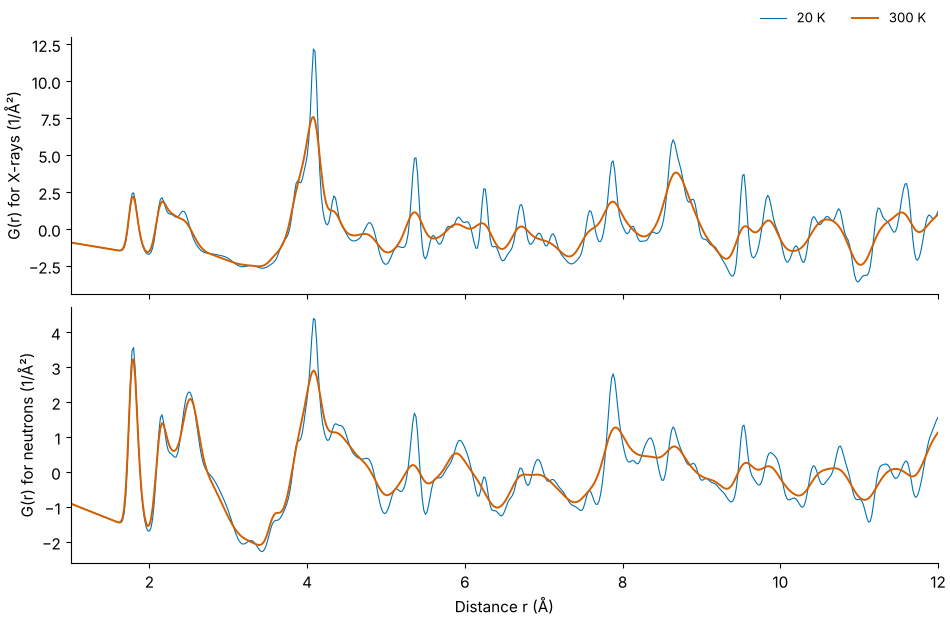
The reduced pair distribution function of S16 at 20 and 300 K, weighted for X-rays and for neutrons. The peaks' widths come from harmonic vibration alone, with no instrument's blur.

#### Kinetic energies and isotopes

An atom's kinetic energy K is half of its share of every mode's energy, and its mean force constant is its mass times its mean square angular frequency. K exceeds the classical 3kT/2 by an amount that, when hot, goes as the force constant over the mass, so among one element's sites the stiffest draws the heavy isotopes most. Modes too soft to count elsewhere are given their classical energy here. For a nominal isotope one unit heavier than the element's mean mass m, whether or not it has one, ln β = (K/kT − 3/2)/(m + 1), to first order in the mass. For the first site below at 300 K that is (48.711/25.852 − 1.5)/(19.00 + 1) = 19.21×10⁻³. Between two phases at equilibrium the difference of their 1000 ln β is the vibrational part of the fractionation, per thousand. In the heaviest elements the nucleus's size matters more.

| Element | Atoms | Nearest neighbour (Å) | K at 20 K (meV) | K at 300 K | K at 600 K | Force constant (N/m) | 1000 ln β at 300 K | At 600 K |
| --- | --- | --- | --- | --- | --- | --- | --- | --- |
| F | 2 | 1.801 | 30.966 | 48.711 | 82.875 | 164 | 19.21 | 5.14 |
| F | 2 | 1.781 | 31.730 | 49.021 | 83.061 | 170 | 19.81 | 5.32 |
| F | 2 | 1.788 | 30.777 | 48.654 | 82.862 | 164 | 19.10 | 5.13 |
| F | 2 | 2.152 | 24.702 | 45.287 | 80.976 | 105 | 12.59 | 3.31 |
| F | 2 | 1.872 | 25.650 | 45.751 | 81.234 | 113 | 13.49 | 3.56 |
| F | 2 | 1.848 | 27.391 | 46.572 | 81.668 | 126 | 15.08 | 3.98 |
| F | 2 | 1.798 | 30.046 | 48.142 | 82.564 | 155 | 18.11 | 4.84 |
| F | 2 | 2.136 | 26.344 | 45.742 | 81.198 | 112 | 13.47 | 3.52 |
| F | 2 | 1.874 | 25.845 | 46.064 | 81.418 | 119 | 14.09 | 3.73 |
| F | 2 | 1.767 | 32.329 | 49.244 | 83.186 | 174 | 20.24 | 5.44 |
| F | 2 | 2.111 | 28.218 | 46.498 | 81.608 | 124 | 14.93 | 3.92 |
| F | 2 | 1.786 | 31.162 | 48.754 | 82.921 | 166 | 19.30 | 5.19 |
| F | 2 | 1.781 | 31.794 | 48.821 | 82.927 | 166 | 19.43 | 5.19 |
| F | 2 | 1.807 | 31.563 | 48.719 | 82.860 | 164 | 19.23 | 5.13 |
| F | 2 | 1.760 | 31.688 | 49.176 | 83.169 | 174 | 20.11 | 5.43 |
| F | 2 | 1.798 | 31.495 | 48.779 | 82.907 | 165 | 19.34 | 5.17 |
| F | 2 | 2.131 | 28.169 | 46.383 | 81.540 | 122 | 14.71 | 3.85 |
| F | 2 | 1.805 | 31.914 | 48.834 | 82.913 | 165 | 19.45 | 5.18 |
| F | 2 | 1.799 | 30.215 | 48.126 | 82.547 | 154 | 18.08 | 4.83 |
| Ge | 2 | 1.848 | 18.054 | 42.839 | 79.684 | 249 | 2.13 | 0.56 |
| Ge | 2 | 1.781 | 30.568 | 48.640 | 82.850 | 626 | 5.18 | 1.39 |
| Ge | 2 | 1.760 | 30.209 | 48.681 | 82.888 | 631 | 5.20 | 1.40 |
| La | 2 | 2.275 | 13.644 | 40.922 | 78.654 | 244 | 0.59 | 0.15 |
| Yb | 2 | 2.111 | 12.831 | 40.701 | 78.540 | 272 | 0.43 | 0.11 |
| Yb | 2 | 2.131 | 13.107 | 40.780 | 78.582 | 284 | 0.44 | 0.11 |

### Limits

As a test, six supercells were drawn from the harmonic phonons' own distribution of displacements, with zero-point motion. This is the rms force that the harmonic constants miss in them, as a share of the whole, at the first of 100, 300 and 600 K where it passes 40%. The test's supercell is smaller than the phonons', and has harmonic constants of its own. A large share need not shift an element's mean frequency much.

| T (K) | All atoms of S16 | F | Ge | La | Yb |
| --- | --- | --- | --- | --- | --- |
| 300 | 29% | 28% | 26% | 43% | 31% |
| 600 | 52% | 51% | 34% | 83% | 41% |

The motion is harmonic, so the peaks are symmetric. These values have no error bar of their own. The potential has no spins, so magnetic order, its heat capacity and its coupling to the lattice are left out. In S16 52% of the rms force at 600 K isn't harmonic, so its values at that temperature and above are rough. For La in S16 43% of the rms force isn't harmonic at 300 K, so that element's motion is rough from there. No separate long-range electric term is added to the phonons, so the splitting of longitudinal from transverse optical modes is missing at Γ and rough near it.

## Optical properties of LaYb2Ge3F19 in polymorph S16

It is one ordered structure, in space group Pc.

#### Set-up

The cell has 50 atoms, and these vectors in Å, which fix the axes x, y and z and all fractional coordinates: a₁ = (0.0000, -5.3498, 0.0000); a₂ = (-7.8927, 0.0000, 0.0114); a₃ = (1.5513, 0.0000, -16.3055). The ground state is that of r²SCAN+rVV10 in VASP, at 600 eV on a 3×2×1 mesh, with 468 valence electrons. A Hubbard U − J of 6.9 eV on the f shell of Yb is added, as calculated in VASP for this composition, chosen within the range tried to match HSE06's gap, and the structure is kept as it was relaxed, without a U and with the relaxation's own spins. The spins are in the lowest collinear order that was found for a cell of 50 atoms, with opposed sublattices.

```
       N       E                     dE             d eps       ncg     rms          rms(c)
DAV:   1    -0.553051287037E+03   -0.55305E+03   -0.17185E-03  7630   0.260E-01    0.110E-01
DAV:   2    -0.553051307447E+03   -0.20410E-04   -0.22583E-04  3940   0.789E-02    0.929E-02
DAV:   3    -0.553051315334E+03   -0.78870E-05   -0.74897E-05  3700   0.650E-02    0.970E-02
DAV:   4    -0.553051318837E+03   -0.35032E-05   -0.38663E-05  3350   0.497E-02    0.955E-02
DAV:   5    -0.553051320783E+03   -0.19462E-05   -0.18417E-05  3130   0.480E-02
   1 F= -.55305132E+03 E0= -.55305132E+03  d E =-.182450E-42  mag=    -0.0000
```

Its density was then held while many empty bands were found on other meshes. ε₂ is the sum of the squared dipoles of all the vertical transitions at each energy, broadened by Gaussians of 0.1 eV, since tetrahedra need too much memory in so large a cell. This treats electrons and holes as independent, so it has no excitons, no local fields and no transitions that need a phonon. These are the optical run's main settings.

```
ENCUT = 600
NBANDS = 433
ISMEAR = 0
SIGMA = 0.1
ISPIN = 2
LDAU = True
LDAUL = -1 -1 -1 3
LDAUU = 0.0 0.0 0.0 6.9
METAGGA = R2SCAN
LUSE_VDW = True
BPARAM = 11.95
CPARAM = 0.0093
ICHARG = 11
LOPTICS = True
OMEGAMAX = 120
NEDOS = 12001
CSHIFT = 1e-06
```

#### Convergence

On the 3×2×1 mesh VASP's real part begins with the static tensor:

```
  frequency dependent      REAL DIELECTRIC FUNCTION (independent particle, no local field effects) density-density
     E(ev)        X           Y           Z
    0.000000    2.279164    2.260549    2.238792
```

On the 4×3×2 mesh VASP's real part begins with the static tensor:

```
  frequency dependent      REAL DIELECTRIC FUNCTION (independent particle, no local field effects) density-density
     E(ev)        X           Y           Z
    0.000000    2.309708    2.290549    2.270042
```

| Mesh | Distinct points | Bands | Complete to (eV) | Least direct gap (eV) | ε₁(0) along x | Along y | Along z | Mean |
| --- | --- | --- | --- | --- | --- | --- | --- | --- |
| 3×2×1 | 4 | 440 | 25.56 | 3.912 | 2.279 | 2.260 | 2.239 | 2.259 |
| 4×3×2 | 12 | 480 | 28.83 | 3.909 | 2.310 | 2.290 | 2.270 | 2.290 |

A run is complete up to its top band's lowest level, measured from the valence top. VASP rounds the number of bands up to suit its processors, so two meshes can have unlike numbers. The finer mesh is the one used from here on. As a check, the static limit was also summed directly from the dipoles at the mesh's points, as ε = 1 + (8π e²/V) Σ w r²/ΔE, where r² is the squared dipole as a mean over x, y and z, with e² = 14.400 eV Å, V = 688.39 Å³ and w each point's weight with its spins. That gives 2.290, against 2.290 from VASP. Up to 23 eV, where both runs are complete, this sum is 2.091 on the coarser mesh and 2.090 on the finer. The table shows how this sum and the oscillator strengths build up with the transitions' energy.

| Up to (eV) | ε₁(0) so far | Electrons' worth of strength |
| --- | --- | --- |
| 4 | 1.001 | 0.01 |
| 5 | 1.001 | 0.01 |
| 6 | 1.024 | 0.36 |
| 7 | 1.100 | 2.04 |
| 8 | 1.146 | 3.37 |
| 9 | 1.233 | 6.57 |
| 10 | 1.309 | 9.96 |
| 11 | 1.402 | 15.13 |
| 12 | 1.545 | 24.61 |
| 14 | 1.741 | 40.74 |
| 16 | 1.841 | 51.96 |
| 18 | 1.914 | 62.52 |
| 20 | 1.975 | 73.36 |
| 22 | 2.051 | 90.24 |
| 24 | 2.121 | 108.54 |
| 26 | 2.163 | 121.58 |
| 28 | 2.193 | 132.68 |
| 30 | 2.218 | 143.00 |
| all | 2.290 | 185.42 |

A complete set of bands would give about the cell's 468 electrons, so 283 are missing, all in transitions above 28.83 eV. One electron's strength at the energy ΔE adds (4π e² ħ²/mV)/ΔE² = 2.00 eV²/ΔE² to the static permittivity. So the permittivity here is too low, by at most 283 × 2.00/28.83² = 0.68, and by less as far as those transitions lie higher.

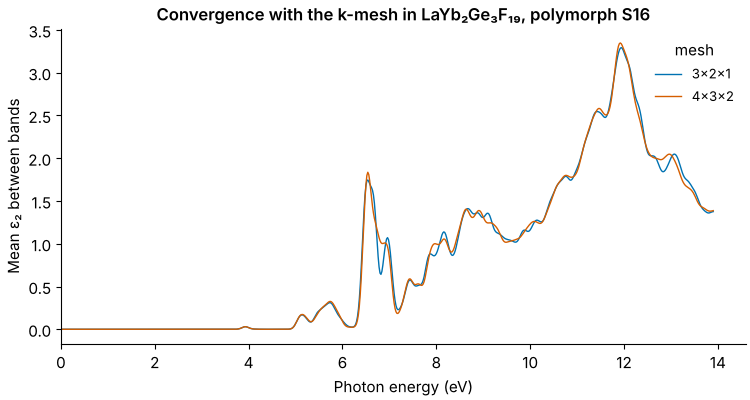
The mean ε₂ of transitions between bands on each k-mesh, as calculated, with no shift and no further smoothing.

#### The gap

The band edges were sought on the finer mesh and in a further run at the held density, at Γ and at the points where the band edges lay without a U. These are VASP's levels in eV round the gap, where the edges and the least direct gap lie.

```
 spin component 1
 k-point     1 :       0.5000    0.3333    0.0000
  band No.  band energies     occupation
    233       0.5711      1.00000
    234       0.5912      1.00000
    235       4.6849      0.00000
    236       4.6855      0.00000
 spin component 2
 k-point     1 :       0.5000    0.3333    0.0000
  band No.  band energies     occupation
    233       0.5690      1.00000
    234       0.5876      1.00000
    235       4.4961      0.00000
    236       4.4975      0.00000
```

So r²SCAN+rVV10+U has the valence top at (0.5, 0.333, 0), spin 1 and the conduction bottom at (0.5, 0.333, 0), spin 2, and its gap is 4.4961 − 0.5912 = 3.905 eV. The least direct gap is 3.909 eV, at (0.5, 0.333, 0), spin 2.

A semilocal functional tends to make gaps too narrow, so the levels were calculated again in the hybrid HSE06, with no U. A gap needs fewer k-points than a spectrum does. It was run at 500 eV on a 3×2×1 mesh, with the points where the band edges lay without a U added at no weight where the mesh lacks them. r²SCAN+U was run first with the same settings and no rVV10, to give the starting orbitals and a gap to compare with.

```
 spin component 1
 k-point     1 :       0.0000    0.0000    0.0000
  band No.  band energies     occupation
    233       0.5186      1.00000
    234       0.5751      1.00000
    235       4.6932      0.00000
    236       4.6934      0.00000
 k-point     2 :       0.3333    0.0000    0.0000
  band No.  band energies     occupation
    233       0.5785      1.00000
    234       0.5929      1.00000
    235       4.6848      0.00000
    236       4.6857      0.00000
 k-point     3 :       0.0000    0.5000    0.0000
  band No.  band energies     occupation
    233       0.5726      1.00000
    234       0.5919      1.00000
    235       4.6929      0.00000
    236       4.6930      0.00000
 k-point     4 :       0.3333    0.5000    0.0000
  band No.  band energies     occupation
    233       0.5862      1.00000
    234       0.6023      1.00000
    235       4.6859      0.00000
    236       4.6870      0.00000
 spin component 2
 k-point     1 :       0.0000    0.0000    0.0000
  band No.  band energies     occupation
    233       0.5220      1.00000
    234       0.5783      1.00000
    235       4.4943      0.00000
    236       4.4944      0.00000
 k-point     2 :       0.3333    0.0000    0.0000
  band No.  band energies     occupation
    233       0.5782      1.00000
    234       0.5923      1.00000
    235       4.4952      0.00000
    236       4.4961      0.00000
 k-point     3 :       0.0000    0.5000    0.0000
  band No.  band energies     occupation
    233       0.5759      1.00000
    234       0.5951      1.00000
    235       4.4936      0.00000
    236       4.4944      0.00000
 k-point     4 :       0.3333    0.5000    0.0000
  band No.  band energies     occupation
    233       0.5859      1.00000
    234       0.6016      1.00000
    235       4.4949      0.00000
    236       4.4956      0.00000
```

Its gap is 4.4936 − 0.6023 = 3.891 eV, and its least direct gap among these few points 3.893 eV. The hybrid then took these settings and cycles.

```
ENCUT = 500
NBANDS = 264
ISPIN = 2
GGA = PE
LHFCALC = True
HFSCREEN = 0.20787
PRECFOCK = Fast
```

```
       N       E                     dE             d eps       ncg     rms          rms(c)
DAV:   1    -0.349476208402E+03   -0.34948E+03   -0.31290E+00  6344   0.952E+01    0.174E+01
DAV:   2    -0.349919203031E+03   -0.44299E+00   -0.44333E+00  8112   0.139E+01    0.329E+01
DAV:   3    -0.349993242169E+03   -0.74039E-01   -0.69259E-01  7168   0.109E+01    0.249E+01
DAV:   4    -0.350011611083E+03   -0.18369E-01   -0.24959E-01  6976   0.610E+00    0.191E+01
DAV:   5    -0.350032826836E+03   -0.21216E-01   -0.23650E-01  7024   0.366E+00    0.181E+01
DAV:   6    -0.350036211017E+03   -0.33842E-02   -0.58852E-02  6728   0.141E+00    0.123E+01
DAV:   7    -0.350034932923E+03    0.12781E-02   -0.24084E-03  3224   0.181E+00    0.920E+00
DAV:   8    -0.350034013164E+03    0.91976E-03   -0.15392E-03  3096   0.127E+00    0.691E+00
DAV:   9    -0.350033649287E+03    0.36388E-03   -0.26442E-03  3472   0.972E-01
   1 F= -.35003365E+03 E0= -.35003365E+03  d E =-.204285E-11  mag=     0.0000
```

These are its levels at every point that was run.

```
 spin component 1
 k-point     1 :       0.0000    0.0000    0.0000
  band No.  band energies     occupation
    233       0.0661      1.00000
    234       0.1161      1.00000
    235       4.2396      0.00000
    236       4.2399      0.00000
 k-point     2 :       0.3333    0.0000    0.0000
  band No.  band energies     occupation
    233       0.1259      1.00000
    234       0.1392      1.00000
    235       4.2311      0.00000
    236       4.2321      0.00000
 k-point     3 :       0.0000    0.5000    0.0000
  band No.  band energies     occupation
    233       0.1147      1.00000
    234       0.1337      1.00000
    235       4.2389      0.00000
    236       4.2393      0.00000
 k-point     4 :       0.3333    0.5000    0.0000
  band No.  band energies     occupation
    233       0.1340      1.00000
    234       0.1487      1.00000
    235       4.2314      0.00000
    236       4.2325      0.00000
 spin component 2
 k-point     1 :       0.0000    0.0000    0.0000
  band No.  band energies     occupation
    233       0.0709      1.00000
    234       0.1207      1.00000
    235       4.0131      0.00000
    236       4.0133      0.00000
 k-point     2 :       0.3333    0.0000    0.0000
  band No.  band energies     occupation
    233       0.1235      1.00000
    234       0.1364      1.00000
    235       4.0149      0.00000
    236       4.0155      0.00000
 k-point     3 :       0.0000    0.5000    0.0000
  band No.  band energies     occupation
    233       0.1195      1.00000
    234       0.1384      1.00000
    235       4.0124      0.00000
    236       4.0131      0.00000
 k-point     4 :       0.3333    0.5000    0.0000
  band No.  band energies     occupation
    233       0.1315      1.00000
    234       0.1456      1.00000
    235       4.0145      0.00000
    236       4.0151      0.00000
```

The valence top lies at (0.333, 0.5, 0) in spin 1 and the conduction bottom at (0, 0.5, 0) in spin 2, so the gap is 4.0124 − 0.1487 = 3.864 eV. Among these points the least direct gap is 3.869 eV, at (0.333, 0.5, 0). At the same settings the hybrid thus changes the gap by -0.028 eV. Those settings, with no rVV10, a lower cutoff and fewer points, take the gap from r²SCAN+rVV10+U's 3.905 to 3.891 eV, which no error bar here covers. Against the gap of the spectrum's own bands, HSE06's lies 3.9049 − 3.8637 = 0.0412 eV lower. Moving all their empty levels down by that puts their least direct gap at 3.909 − 0.041 = 3.87 eV.

U was chosen so that r²SCAN+U gives HSE06's gap in this composition, so the two gaps agree largely by construction.

These are the gaps within each spin, from the levels of those two runs.

| Spin | r²SCAN+U (eV) | HSE06 (eV) | Change |
| --- | --- | --- | --- |
| 1 | 4.083 | 4.082 | -0.001 |
| 2 | 3.892 | 3.867 | -0.025 |

For an error bar both were run again on a 2×2×1 mesh. First r²SCAN+U, then HSE06:

```
 spin component 2
 k-point     4 :       0.5000    0.5000    0.0000
  band No.  band energies     occupation
    233       0.5931      1.00000
    234       0.6133      1.00000
    235       4.4964      0.00000
    236       4.4969      0.00000
 spin component 2
 k-point     2 :       0.5000    0.0000    0.0000
  band No.  band energies     occupation
    233       0.5931      1.00000
    234       0.6100      1.00000
    235       4.4952      0.00000
    236       4.4960      0.00000
```

```
 spin component 2
 k-point     4 :       0.5000    0.5000    0.0000
  band No.  band energies     occupation
    233       0.1445      1.00000
    234       0.1625      1.00000
    235       4.0265      0.00000
    236       4.0269      0.00000
 spin component 2
 k-point     2 :       0.5000    0.0000    0.0000
  band No.  band energies     occupation
    233       0.1437      1.00000
    234       0.1590      1.00000
    235       4.0261      0.00000
    236       4.0268      0.00000
```

Here the gaps are 4.4952 − 0.6133 = 3.882 eV and 4.0261 − 0.1625 = 3.864 eV, so the hybrid's change is -0.018 eV. HSE06's gaps on the two meshes differ by |3.8637 − 3.8636| = 0.0001 eV.

Heavy atoms' orbitals make up part of the band edges, so r²SCAN+U was also run with spinors and spin–orbit coupling, self-consistently on a 2×2×1 mesh with the points where the band edges lay without a U added, and with the spins along z. These are the edges without the coupling, and then with it, where each level holds one electron.

```
 spin component 2
 k-point     4 :       0.5000    0.5000    0.0000
  band No.  band energies     occupation
    233       0.5926      1.00000
    234       0.6127      1.00000
    235       4.4968      0.00000
    236       4.4974      0.00000
 spin component 2
 k-point     2 :       0.5000    0.0000    0.0000
  band No.  band energies     occupation
    233       0.5925      1.00000
    234       0.6094      1.00000
    235       4.4961      0.00000
    236       4.4970      0.00000
```

```
 k-point     4 :       0.5000    0.5000    0.0000
  band No.  band energies     occupation
    465       0.5859      1.00000
    466       0.5870      1.00000
    467       0.6055      1.00000
    468       0.6070      1.00000
    469       4.5230      0.00000
    470       4.5254      0.00000
    471       4.7099      0.00000
    472       4.7128      0.00000
 k-point     5 :       0.3333    0.5000    0.0000
  band No.  band energies     occupation
    465       0.5796      1.00000
    466       0.5911      1.00000
    467       0.5963      1.00000
    468       0.6068      1.00000
    469       4.5221      0.00000
    470       4.5246      0.00000
    471       4.7093      0.00000
    472       4.7131      0.00000
```

The gap goes from 4.4961 − 0.6127 = 3.883 eV to 4.5221 − 0.6070 = 3.915 eV, a change of +0.032 eV. Added to HSE06's gap, that gives 3.90 eV. The spectrum below leaves the coupling out.

#### Which transitions are allowed

A transition's oscillator strength along an axis is f = ΔE |r|² / (ħ²/2m), with r the dipole between its two states, read from VASP's file WAVEDER. It is added up over degenerate levels, for one spin. ħ²/2m is 3.810 eV Å². Here and below, physical constants are CODATA's. V1 is the highest filled band and C1 the lowest empty one. Here a transition counts as allowed if f reaches 0.05 along some axis, as forbidden if it stays under 0.001, and as weak in between. These are the lowest at the points of the further run, among those from at most the 11 highest filled bands to at most the 7 lowest empty ones, with r²SCAN+rVV10+U's own energies.

At (0.5, 0.333, 0):

| ΔE (eV) | Spin | From | To | r² along x, y, z (Å²) | f along x | f along y | f along z | Kind |
| --- | --- | --- | --- | --- | --- | --- | --- | --- |
| 3.909 | 2 | V1 (F p 42%, Ge s 40% and Ge p 14%) | C1+2 (Yb f 99%) | 0.0001, 0.0005, 0.0089 | 0.0001 | 0.0005 | 0.0091 | weak |
| 3.928 | 2 | V2 (F p 41%, Ge s 41% and Ge p 14%) | C1+2 (Yb f 99%) | 0.0002, 0.0001, 0.0116 | 0.0002 | 0.0001 | 0.0120 | weak |
| 4.094 | 1 | V1 (F p 42%, Ge s 40% and Ge p 14%) | C1+2 (Yb f 98%) | 0.0000, 0.0001, 0.0008 | 0.0001 | 0.0001 | 0.0009 | forbidden |
| 4.114 | 1 | V2 (F p 41%, Ge s 41% and Ge p 15%) | C1+2 (Yb f 98%) | 0.0002, 0.0000, 0.0000 | 0.0002 | 0.0000 | 0.0000 | forbidden |
| 5.045 | 1 | V1 (F p 42%, Ge s 40% and Ge p 14%) | C3 (La f 94%) | 0.0000, 0.0011, 0.0000 | 0.0000 | 0.0015 | 0.0000 | weak |
| 5.048 | 2 | V1 (F p 42%, Ge s 40% and Ge p 14%) | C3 (La f 94%) | 0.0000, 0.0010, 0.0000 | 0.0000 | 0.0014 | 0.0000 | weak |
| 5.060 | 1 | V1 (F p 42%, Ge s 40% and Ge p 14%) | C4 (La f 96%) | 0.0023, 0.0000, 0.0010 | 0.0031 | 0.0000 | 0.0013 | weak |
| 5.064 | 2 | V1 (F p 42%, Ge s 40% and Ge p 14%) | C4 (La f 96%) | 0.0023, 0.0000, 0.0010 | 0.0031 | 0.0000 | 0.0013 | weak |
| 5.065 | 1 | V2 (F p 41%, Ge s 41% and Ge p 15%) | C3 (La f 94%) | 0.0022, 0.0000, 0.0002 | 0.0029 | 0.0000 | 0.0003 | weak |
| 5.066 | 2 | V2 (F p 41%, Ge s 41% and Ge p 14%) | C3 (La f 94%) | 0.0022, 0.0000, 0.0002 | 0.0029 | 0.0000 | 0.0003 | weak |
| 5.080 | 1 | V2 (F p 41%, Ge s 41% and Ge p 15%) | C4 (La f 96%) | 0.0000, 0.0015, 0.0000 | 0.0000 | 0.0020 | 0.0000 | weak |
| 5.082 | 2 | V2 (F p 41%, Ge s 41% and Ge p 14%) | C4 (La f 96%) | 0.0000, 0.0015, 0.0000 | 0.0000 | 0.0020 | 0.0000 | weak |

At (0.333, 0.5, 0):

| ΔE (eV) | Spin | From | To | r² along x, y, z (Å²) | f along x | f along y | f along z | Kind |
| --- | --- | --- | --- | --- | --- | --- | --- | --- |
| 3.912 | 2 | V1 (F p 42%, Ge s 40% and Ge p 14%) | C1+2 (Yb f 99%) | 0.0001, 0.0032, 0.0066 | 0.0001 | 0.0033 | 0.0068 | weak |
| 3.928 | 2 | V2 (F p 42%, Ge s 41% and Ge p 14%) | C1+2 (Yb f 99%) | 0.0001, 0.0023, 0.0087 | 0.0001 | 0.0024 | 0.0089 | weak |
| 4.101 | 1 | V1 (F p 43%, Ge s 40% and Ge p 14%) | C1+2 (Yb f 99%) | 0.0001, 0.0001, 0.0004 | 0.0001 | 0.0001 | 0.0004 | forbidden |
| 4.118 | 1 | V2 (F p 42%, Ge s 41% and Ge p 14%) | C1+2 (Yb f 99%) | 0.0001, 0.0003, 0.0000 | 0.0001 | 0.0003 | 0.0000 | forbidden |
| 5.048 | 1 | V1 (F p 43%, Ge s 40% and Ge p 14%) | C3 (La f 94%) | 0.0002, 0.0005, 0.0004 | 0.0002 | 0.0006 | 0.0005 | forbidden |
| 5.049 | 2 | V1 (F p 42%, Ge s 40% and Ge p 14%) | C3 (La f 94%) | 0.0001, 0.0005, 0.0004 | 0.0002 | 0.0006 | 0.0005 | forbidden |
| 5.064 | 1 | V1 (F p 43%, Ge s 40% and Ge p 14%) | C4 (La f 96%) | 0.0035, 0.0004, 0.0008 | 0.0046 | 0.0005 | 0.0010 | weak |
| 5.065 | 1 | V2 (F p 42%, Ge s 41% and Ge p 14%) | C3 (La f 94%) | 0.0038, 0.0001, 0.0002 | 0.0050 | 0.0001 | 0.0003 | weak |
| 5.065 | 2 | V2 (F p 42%, Ge s 41% and Ge p 14%) | C3 (La f 94%) | 0.0037, 0.0001, 0.0002 | 0.0050 | 0.0001 | 0.0002 | weak |
| 5.066 | 2 | V1 (F p 42%, Ge s 40% and Ge p 14%) | C4 (La f 96%) | 0.0034, 0.0004, 0.0008 | 0.0046 | 0.0005 | 0.0010 | weak |
| 5.080 | 1 | V2 (F p 42%, Ge s 41% and Ge p 14%) | C4 (La f 96%) | 0.0011, 0.0005, 0.0000 | 0.0015 | 0.0007 | 0.0000 | weak |
| 5.081 | 2 | V2 (F p 42%, Ge s 41% and Ge p 14%) | C4 (La f 96%) | 0.0011, 0.0005, 0.0000 | 0.0015 | 0.0007 | 0.0000 | weak |

At Γ:

| ΔE (eV) | Spin | From | To | r² along x, y, z (Å²) | f along x | f along y | f along z | Kind |
| --- | --- | --- | --- | --- | --- | --- | --- | --- |
| 3.937 | 2 | V1 (F p 44%, Ge s 39% and Ge p 14%) | C1+2 (Yb f 99%) | 0.0000, 0.0094, 0.0001 | 0.0000 | 0.0097 | 0.0001 | weak |
| 3.995 | 2 | V2 (F p 42%, Ge s 40% and Ge p 14%) | C1+2 (Yb f 99%) | 0.0000, 0.0077, 0.0000 | 0.0000 | 0.0080 | 0.0000 | weak |
| 4.137 | 1 | V1 (F p 44%, Ge s 39% and Ge p 14%) | C1+2 (Yb f 99%) | 0.0001, 0.0003, 0.0000 | 0.0001 | 0.0003 | 0.0000 | forbidden |
| 4.195 | 1 | V2 (F p 42%, Ge s 40% and Ge p 14%) | C1+2 (Yb f 99%) | 0.0001, 0.0003, 0.0002 | 0.0001 | 0.0003 | 0.0002 | forbidden |
| 4.994 | 2 | V1 (F p 44%, Ge s 39% and Ge p 14%) | C3 (La f 54%, Ge s 21% and F p 12%) | 0.0000, 0.0000, 0.0000 | 0.0000 | 0.0001 | 0.0000 | forbidden |
| 4.998 | 1 | V1 (F p 44%, Ge s 39% and Ge p 14%) | C3 (La f 53%, Ge s 21% and F p 12%) | 0.0000, 0.0001, 0.0000 | 0.0000 | 0.0001 | 0.0000 | forbidden |
| 5.052 | 2 | V2 (F p 42%, Ge s 40% and Ge p 14%) | C3 (La f 54%, Ge s 21% and F p 12%) | 0.0080, 0.0000, 0.0003 | 0.0106 | 0.0000 | 0.0004 | weak |
| 5.056 | 1 | V2 (F p 42%, Ge s 40% and Ge p 14%) | C3 (La f 53%, Ge s 21% and F p 12%) | 0.0080, 0.0000, 0.0003 | 0.0106 | 0.0000 | 0.0004 | weak |
| 5.081 | 2 | V1 (F p 44%, Ge s 39% and Ge p 14%) | C4 (La f 90%) | 0.0032, 0.0000, 0.0126 | 0.0043 | 0.0000 | 0.0169 | weak |
| 5.085 | 1 | V1 (F p 44%, Ge s 39% and Ge p 14%) | C4 (La f 91%) | 0.0033, 0.0000, 0.0123 | 0.0043 | 0.0000 | 0.0164 | weak |
| 5.117 | 2 | V1 (F p 44%, Ge s 39% and Ge p 14%) | C5 (La f 87%) | 0.0017, 0.0000, 0.0194 | 0.0022 | 0.0000 | 0.0261 | weak |
| 5.121 | 1 | V1 (F p 44%, Ge s 39% and Ge p 14%) | C5 (La f 87%) | 0.0016, 0.0000, 0.0198 | 0.0022 | 0.0000 | 0.0266 | weak |

The lowest transition, at (0.5, 0.333, 0), goes from F p 42%, Ge s 40% and Ge p 14% to Yb f 99%. It is weak, with f = 0.009 along z. None of the transitions listed is allowed.

#### The spectrum

These are rows of VASP's imaginary part, every 0.1 eV and then every 0.5, on the 4×3×2 mesh, from just under the gap, before any shift.

```
  frequency dependent IMAGINARY DIELECTRIC FUNCTION (independent particle, no local field effects) density-density
     E(ev)      X         Y         Z
    3.700000    0.000007    0.000194    0.000318
    3.800000    0.000210    0.007146    0.010002
    3.900000    0.000941    0.037862    0.044081
    4.000000    0.000735    0.029912    0.027838
    4.100000    0.000593    0.005195    0.004212
    4.200000    0.000301    0.001177    0.000970
    4.300000    0.000028    0.000121    0.000082
    4.400000    0.000001    0.000002    0.000001
    4.500000    0.000000    0.000000    0.000000
    4.600000    0.000000    0.000000    0.000000
    4.700000    0.000000    0.000000    0.000000
    4.800000    0.000141    0.000026    0.000034
    4.900000    0.011072    0.002089    0.002655
    5.000000    0.132270    0.028028    0.032124
    5.100000    0.329554    0.083137    0.073865
    5.200000    0.313255    0.093618    0.062659
    5.300000    0.169107    0.051291    0.063583
    5.400000    0.188371    0.068756    0.103822
    5.500000    0.291161    0.181092    0.164104
    5.600000    0.330452    0.297412    0.168827
    5.700000    0.269098    0.551671    0.113619
    5.800000    0.300547    0.528060    0.078394
    5.900000    0.235644    0.316795    0.056158
    6.000000    0.126701    0.121829    0.028961
    6.100000    0.040816    0.030082    0.021452
    6.200000    0.019905    0.023179    0.028521
    6.300000    0.109519    0.033602    0.051688
    6.400000    1.161335    0.282663    0.346712
    6.500000    3.096882    1.210135    0.785052
    6.600000    2.300254    2.080521    0.545267
    6.700000    1.306555    2.138166    0.334518
    6.800000    0.903912    1.881005    0.333282
    6.900000    0.578591    2.085865    0.316212
    7.000000    0.251135    2.066084    0.197640
    7.100000    0.135954    0.697880    0.110143
    7.200000    0.226465    0.220181    0.139565
    7.300000    0.532598    0.262650    0.281078
    7.400000    0.869771    0.273660    0.571172
    7.500000    0.760459    0.277563    0.597772
    7.600000    0.779292    0.326867    0.480491
    7.700000    0.655819    0.346766    0.539655
    7.800000    0.734749    0.443907    0.984561
    7.900000    0.888489    0.553785    1.434728
    8.000000    0.821311    0.615236    1.564498
    8.100000    0.832305    0.690359    1.531391
    8.200000    0.909873    0.683031    1.513152
    8.300000    0.826334    0.695618    1.199808
    8.400000    0.891918    0.852040    1.231256
    8.500000    0.976272    0.986175    1.635242
    8.600000    1.094631    1.017619    2.027994
    8.700000    1.108441    1.061121    1.887003
    8.800000    1.064618    1.188235    1.706291
    8.900000    1.141580    1.337425    1.693495
    9.000000    1.144469    1.213207    1.582396
    9.100000    1.180110    1.115311    1.440553
    9.200000    1.177398    1.112250    1.408467
    9.300000    1.175997    0.990567    1.362606
    9.400000    1.154373    0.900615    1.135963
    9.500000    1.161005    0.858725    1.033206
    9.600000    1.196337    0.873203    1.017250
    9.700000    1.216848    0.898264    1.035593
    9.800000    1.180940    0.923906    1.149539
    9.900000    1.221344    0.988756    1.272955
   10.000000    1.327214    1.061521    1.309853
   10.100000    1.313996    1.157869    1.322208
   10.200000    1.145191    1.215037    1.354717
   10.300000    1.089820    1.271361    1.519954
   10.400000    1.250093    1.380920    1.670622
   10.500000    1.425621    1.502216    1.835930
   10.600000    1.664033    1.531946    1.918846
   10.700000    1.822894    1.638317    1.883469
   10.800000    1.814479    1.749522    1.817698
   10.900000    1.786559    1.776419    1.766882
   11.000000    1.885213    1.872319    1.773211
   11.100000    2.044246    2.132467    1.965171
   11.200000    2.288602    2.290181    2.172430
   11.300000    2.419583    2.461354    2.374731
   11.400000    2.396547    2.693018    2.541011
   11.500000    2.333202    2.769543    2.610792
   11.600000    2.393684    2.567342    2.564802
   11.700000    2.585172    2.552052    2.645344
   11.800000    2.983738    2.953024    3.047962
   11.900000    3.410755    3.331371    3.313130
   12.000000    3.175669    3.502584    3.136413
   12.100000    2.888776    3.413859    2.958836
   12.200000    2.783209    2.960787    2.548747
   12.300000    2.660945    2.651131    2.239089
   12.400000    2.468506    2.366863    2.051254
   12.500000    2.321459    2.047522    1.915530
   12.600000    2.213554    1.968358    1.870802
   12.700000    2.137832    1.961552    1.887499
   12.800000    2.122078    1.922378    1.906766
   12.900000    2.224808    1.944084    1.910930
   13.000000    2.243559    2.043288    1.844181
   13.100000    2.121898    1.914330    1.792436
   13.200000    1.970228    1.781463    1.642468
   13.300000    1.880607    1.657658    1.533573
   13.400000    1.827585    1.591618    1.517232
   13.500000    1.748048    1.532030    1.426211
   13.600000    1.599985    1.447919    1.330246
   13.700000    1.513875    1.462232    1.277677
   13.800000    1.487067    1.444484    1.230215
   13.900000    1.494031    1.412023    1.259420
   14.000000    1.421389    1.359063    1.364310
   14.500000    1.136981    1.173863    1.300293
   15.000000    1.187263    1.130123    1.311479
   15.500000    1.121661    1.148974    1.183319
   16.000000    0.983774    0.970302    0.992401
   16.500000    1.038694    0.987059    1.022006
   17.000000    1.000827    0.985779    1.026003
   17.500000    0.930957    0.926723    0.959117
   18.000000    0.865495    0.889451    0.899925
   18.500000    0.860861    0.926940    0.869132
   19.000000    0.853094    0.858192    0.771237
   19.500000    0.998761    1.070090    0.982598
   20.000000    0.870798    0.923252    0.863166
   20.500000    0.882385    0.938776    0.894416
   21.000000    1.060735    1.907323    1.290616
   21.500000    1.330151    1.166441    1.077006
   22.000000    1.113815    1.148645    1.250076
   22.500000    1.561449    1.904622    1.590750
   23.000000    1.261470    1.111180    1.189382
   23.500000    1.131851    1.144553    1.055065
   24.000000    1.031982    0.995648    0.905037
   24.500000    0.956871    0.805844    0.882300
   25.000000    0.797574    0.798451    0.779632
```

Every transition under 30 eV was moved down by the 0.041 eV that brings the gap to HSE06's, with its dipole kept, and ε₁ was found again. That takes the mean static permittivity from 2.29 to 2.29, with principal values from 2.27 to 2.32.

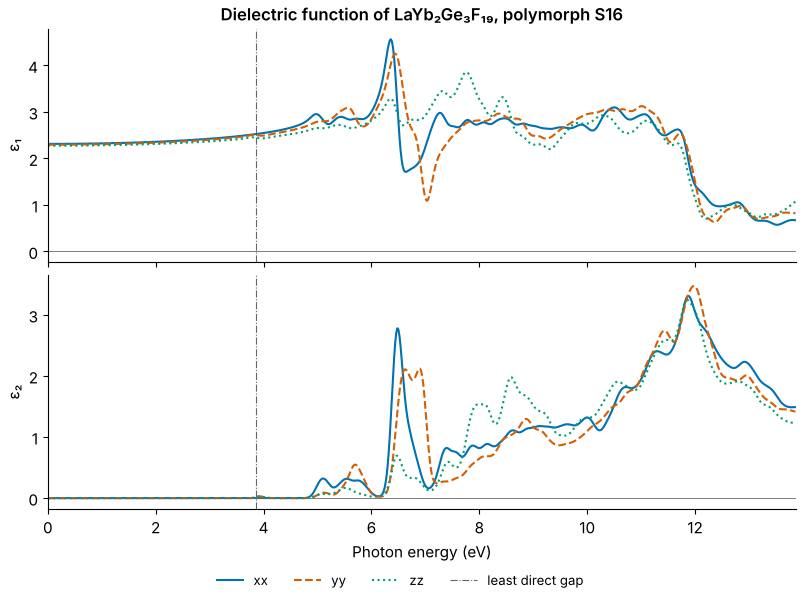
The real (top) and imaginary (bottom) diagonal parts of the dielectric tensor from independent transitions in r²SCAN+rVV10+U, moved down by 0.04 eV to HSE06's gap, smoothed by 0.05 eV.

The table gives the tensor that results, in the axes above, each value as a mean over 0.02 eV. The complex index is n + ik = √ε, the absorption coefficient is α = 4πk/λ, and the reflectance face on is |(√ε − 1)/(√ε + 1)|². In the table n, k and α are those of the mean of the tensor's diagonal, and R is the mean over its three principal polarisations.

| Energy (eV) | ε₁ xx | ε₁ yy | ε₁ zz | ε₁ xz | ε₂ xx | ε₂ yy | ε₂ zz | ε₂ xz | n | k | α (1/µm) | R (%) |
| --- | --- | --- | --- | --- | --- | --- | --- | --- | --- | --- | --- | --- |
| 0.0 | 2.31 | 2.30 | 2.27 | -0.02 | 0.00 | 0.00 | 0.00 | 0.00 | 1.515 | 0.000 | 0.00 | 4.2 |
| 0.5 | 2.32 | 2.30 | 2.28 | -0.02 | 0.00 | 0.00 | 0.00 | 0.00 | 1.515 | 0.000 | 0.00 | 4.2 |
| 1.0 | 2.32 | 2.31 | 2.28 | -0.01 | 0.00 | 0.00 | 0.00 | 0.00 | 1.518 | 0.000 | 0.00 | 4.2 |
| 1.5 | 2.34 | 2.32 | 2.29 | -0.01 | 0.00 | 0.00 | 0.00 | 0.00 | 1.522 | 0.000 | 0.00 | 4.3 |
| 2.0 | 2.36 | 2.34 | 2.31 | -0.01 | 0.00 | 0.00 | 0.00 | 0.00 | 1.529 | 0.000 | 0.00 | 4.4 |
| 2.5 | 2.39 | 2.37 | 2.34 | -0.01 | 0.00 | 0.00 | 0.00 | 0.00 | 1.537 | 0.000 | 0.00 | 4.5 |
| 2.9 | 2.42 | 2.39 | 2.36 | -0.01 | 0.00 | 0.00 | 0.00 | 0.00 | 1.546 | 0.000 | 0.00 | 4.6 |
| 3.0 | 2.42 | 2.40 | 2.37 | -0.01 | 0.00 | 0.00 | 0.00 | 0.00 | 1.548 | 0.000 | 0.00 | 4.6 |
| 3.1 | 2.43 | 2.41 | 2.37 | -0.01 | 0.00 | 0.00 | 0.00 | 0.00 | 1.551 | 0.000 | 0.00 | 4.7 |
| 3.2 | 2.44 | 2.42 | 2.38 | -0.01 | 0.00 | 0.00 | 0.00 | 0.00 | 1.554 | 0.000 | 0.00 | 4.7 |
| 3.3 | 2.45 | 2.43 | 2.39 | -0.01 | 0.00 | 0.00 | 0.00 | 0.00 | 1.557 | 0.000 | 0.00 | 4.7 |
| 3.4 | 2.46 | 2.44 | 2.40 | -0.01 | 0.00 | 0.00 | 0.00 | 0.00 | 1.560 | 0.000 | 0.00 | 4.8 |
| 3.5 | 2.48 | 2.45 | 2.41 | -0.01 | 0.00 | 0.00 | 0.00 | 0.00 | 1.564 | 0.000 | 0.00 | 4.8 |
| 3.6 | 2.49 | 2.47 | 2.42 | -0.01 | 0.00 | 0.00 | 0.00 | 0.00 | 1.568 | 0.000 | 0.00 | 4.9 |
| 3.7 | 2.50 | 2.49 | 2.44 | -0.01 | 0.00 | 0.00 | 0.00 | 0.00 | 1.574 | 0.000 | 0.00 | 5.0 |
| 3.8 | 2.52 | 2.51 | 2.46 | 0.00 | 0.00 | 0.00 | 0.00 | 0.00 | 1.580 | 0.000 | 0.00 | 5.0 |
| 3.9 | 2.53 | 2.50 | 2.43 | -0.01 | 0.00 | 0.04 | 0.05 | 0.01 | 1.577 | 0.009 | 0.37 | 5.0 |
| 4.0 | 2.55 | 2.49 | 2.43 | -0.01 | 0.00 | 0.02 | 0.01 | 0.00 | 1.577 | 0.003 | 0.13 | 5.0 |
| 4.1 | 2.56 | 2.51 | 2.45 | -0.01 | 0.00 | 0.00 | 0.00 | 0.00 | 1.584 | 0.001 | 0.02 | 5.1 |
| 4.2 | 2.58 | 2.53 | 2.47 | 0.00 | 0.00 | 0.00 | 0.00 | 0.00 | 1.591 | 0.000 | 0.01 | 5.2 |
| 4.3 | 2.61 | 2.56 | 2.49 | 0.00 | 0.00 | 0.00 | 0.00 | 0.00 | 1.597 | 0.000 | 0.00 | 5.3 |
| 4.4 | 2.63 | 2.58 | 2.50 | 0.00 | 0.00 | 0.00 | 0.00 | 0.00 | 1.604 | 0.000 | 0.00 | 5.4 |
| 4.5 | 2.66 | 2.60 | 2.52 | 0.00 | 0.00 | 0.00 | 0.00 | 0.00 | 1.611 | 0.000 | 0.00 | 5.5 |
| 4.6 | 2.69 | 2.63 | 2.54 | 0.00 | 0.00 | 0.00 | 0.00 | 0.00 | 1.619 | 0.000 | 0.00 | 5.6 |
| 4.7 | 2.74 | 2.66 | 2.56 | 0.01 | 0.00 | 0.00 | 0.00 | 0.00 | 1.629 | 0.000 | 0.00 | 5.7 |
| 4.8 | 2.80 | 2.70 | 2.59 | 0.01 | 0.00 | 0.00 | 0.00 | 0.00 | 1.642 | 0.000 | 0.01 | 5.9 |
| 4.9 | 2.92 | 2.75 | 2.63 | 0.02 | 0.04 | 0.01 | 0.01 | 0.00 | 1.663 | 0.006 | 0.28 | 6.2 |
| 5.0 | 2.98 | 2.80 | 2.66 | 0.02 | 0.23 | 0.05 | 0.05 | 0.01 | 1.678 | 0.033 | 1.67 | 6.4 |
| 5.1 | 2.83 | 2.80 | 2.65 | 0.01 | 0.35 | 0.10 | 0.07 | 0.02 | 1.661 | 0.052 | 2.69 | 6.2 |
| 5.2 | 2.71 | 2.80 | 2.66 | -0.01 | 0.25 | 0.08 | 0.06 | 0.02 | 1.651 | 0.039 | 2.07 | 6.1 |
| 5.3 | 2.81 | 2.88 | 2.71 | -0.01 | 0.15 | 0.04 | 0.08 | -0.01 | 1.673 | 0.027 | 1.43 | 6.4 |
| 5.4 | 2.90 | 3.00 | 2.73 | 0.01 | 0.23 | 0.11 | 0.13 | -0.03 | 1.697 | 0.047 | 2.55 | 6.7 |
| 5.5 | 2.89 | 3.06 | 2.70 | 0.03 | 0.32 | 0.21 | 0.18 | -0.05 | 1.699 | 0.070 | 3.89 | 6.8 |
| 5.6 | 2.82 | 3.12 | 2.65 | 0.08 | 0.30 | 0.41 | 0.15 | -0.04 | 1.694 | 0.085 | 4.82 | 6.7 |
| 5.7 | 2.87 | 2.88 | 2.66 | 0.09 | 0.28 | 0.60 | 0.09 | -0.03 | 1.677 | 0.097 | 5.61 | 6.6 |
| 5.8 | 2.84 | 2.68 | 2.70 | 0.12 | 0.29 | 0.43 | 0.07 | -0.03 | 1.657 | 0.079 | 4.64 | 6.2 |
| 5.9 | 2.86 | 2.69 | 2.75 | 0.16 | 0.19 | 0.23 | 0.05 | -0.02 | 1.663 | 0.047 | 2.83 | 6.2 |
| 6.0 | 2.99 | 2.84 | 2.82 | 0.20 | 0.08 | 0.07 | 0.02 | -0.01 | 1.698 | 0.017 | 1.01 | 6.7 |
| 6.1 | 3.23 | 3.07 | 2.90 | 0.27 | 0.03 | 0.02 | 0.02 | -0.01 | 1.752 | 0.007 | 0.44 | 7.5 |
| 6.2 | 3.61 | 3.31 | 3.02 | 0.42 | 0.03 | 0.02 | 0.03 | 0.00 | 1.820 | 0.007 | 0.46 | 8.4 |
| 6.3 | 4.37 | 3.71 | 3.25 | 0.76 | 0.35 | 0.08 | 0.12 | 0.17 | 1.944 | 0.047 | 2.99 | 10.2 |
| 6.4 | 4.72 | 4.28 | 3.32 | 0.85 | 2.07 | 0.59 | 0.57 | 1.02 | 2.043 | 0.264 | 17.12 | 12.5 |
| 6.5 | 2.62 | 4.20 | 2.82 | -0.22 | 3.09 | 1.66 | 0.75 | 1.43 | 1.860 | 0.493 | 32.50 | 13.3 |
| 6.6 | 1.61 | 3.34 | 2.68 | -0.69 | 1.71 | 2.18 | 0.41 | 0.72 | 1.653 | 0.433 | 28.98 | 10.5 |
| 6.7 | 1.76 | 2.69 | 2.81 | -0.54 | 1.14 | 2.01 | 0.32 | 0.45 | 1.598 | 0.362 | 24.59 | 8.3 |
| 6.8 | 1.82 | 2.58 | 2.84 | -0.55 | 0.77 | 1.89 | 0.35 | 0.41 | 1.586 | 0.316 | 21.81 | 7.5 |
| 6.9 | 1.93 | 2.05 | 2.82 | -0.63 | 0.44 | 2.26 | 0.27 | 0.22 | 1.539 | 0.323 | 22.59 | 7.4 |
| 7.0 | 2.24 | 0.93 | 2.91 | -0.51 | 0.17 | 1.54 | 0.15 | 0.07 | 1.440 | 0.215 | 15.23 | 6.6 |
| 7.1 | 2.61 | 1.33 | 3.11 | -0.42 | 0.16 | 0.35 | 0.11 | 0.06 | 1.535 | 0.066 | 4.78 | 4.8 |
| 7.2 | 2.92 | 1.94 | 3.31 | -0.38 | 0.32 | 0.23 | 0.18 | 0.06 | 1.653 | 0.074 | 5.42 | 6.1 |
| 7.3 | 3.02 | 2.17 | 3.48 | -0.33 | 0.70 | 0.27 | 0.40 | 0.10 | 1.706 | 0.134 | 9.92 | 7.0 |
| 7.4 | 2.74 | 2.33 | 3.37 | -0.41 | 0.86 | 0.27 | 0.64 | 0.19 | 1.686 | 0.175 | 13.10 | 7.0 |
| 7.5 | 2.70 | 2.48 | 3.30 | -0.52 | 0.75 | 0.30 | 0.52 | 0.12 | 1.689 | 0.155 | 11.78 | 6.9 |
| 7.6 | 2.64 | 2.58 | 3.50 | -0.57 | 0.76 | 0.34 | 0.48 | 0.07 | 1.712 | 0.154 | 11.83 | 7.2 |
| 7.7 | 2.76 | 2.71 | 3.83 | -0.67 | 0.64 | 0.37 | 0.67 | -0.03 | 1.768 | 0.159 | 12.39 | 7.9 |
| 7.8 | 2.85 | 2.79 | 3.87 | -0.64 | 0.82 | 0.50 | 1.20 | -0.23 | 1.796 | 0.234 | 18.50 | 8.6 |
| 7.9 | 2.72 | 2.81 | 3.54 | -0.54 | 0.88 | 0.58 | 1.53 | -0.30 | 1.762 | 0.282 | 22.59 | 8.5 |
| 8.0 | 2.74 | 2.83 | 3.25 | -0.52 | 0.79 | 0.65 | 1.52 | -0.34 | 1.738 | 0.285 | 23.12 | 8.2 |
| 8.1 | 2.80 | 2.80 | 3.10 | -0.44 | 0.89 | 0.69 | 1.57 | -0.51 | 1.729 | 0.303 | 24.90 | 8.3 |
| 8.2 | 2.71 | 2.83 | 2.85 | -0.20 | 0.88 | 0.68 | 1.39 | -0.46 | 1.698 | 0.289 | 24.02 | 7.9 |
| 8.3 | 2.80 | 2.95 | 3.05 | -0.24 | 0.84 | 0.74 | 1.15 | -0.30 | 1.733 | 0.262 | 22.05 | 8.1 |
| 8.4 | 2.86 | 2.97 | 3.34 | -0.34 | 0.93 | 0.93 | 1.38 | -0.37 | 1.774 | 0.303 | 25.82 | 8.9 |
| 8.5 | 2.87 | 2.88 | 3.28 | -0.33 | 1.02 | 1.00 | 1.82 | -0.53 | 1.773 | 0.361 | 31.13 | 9.3 |
| 8.6 | 2.79 | 2.85 | 2.79 | -0.10 | 1.13 | 1.04 | 2.05 | -0.67 | 1.725 | 0.407 | 35.50 | 9.4 |
| 8.7 | 2.71 | 2.86 | 2.51 | 0.10 | 1.07 | 1.10 | 1.78 | -0.53 | 1.687 | 0.390 | 34.41 | 8.8 |
| 8.8 | 2.77 | 2.81 | 2.49 | 0.15 | 1.09 | 1.27 | 1.70 | -0.39 | 1.688 | 0.400 | 35.67 | 8.9 |
| 8.9 | 2.72 | 2.57 | 2.37 | 0.13 | 1.15 | 1.31 | 1.66 | -0.31 | 1.651 | 0.417 | 37.62 | 8.5 |
| 9.0 | 2.70 | 2.47 | 2.28 | 0.14 | 1.15 | 1.15 | 1.50 | -0.27 | 1.624 | 0.390 | 35.59 | 7.9 |
| 9.1 | 2.67 | 2.50 | 2.32 | 0.15 | 1.19 | 1.12 | 1.43 | -0.22 | 1.625 | 0.383 | 35.32 | 7.8 |
| 9.2 | 2.65 | 2.42 | 2.28 | 0.15 | 1.17 | 1.07 | 1.41 | -0.14 | 1.610 | 0.378 | 35.24 | 7.5 |
| 9.3 | 2.63 | 2.44 | 2.17 | 0.10 | 1.17 | 0.95 | 1.28 | -0.07 | 1.594 | 0.356 | 33.53 | 7.1 |
| 9.4 | 2.65 | 2.52 | 2.27 | 0.01 | 1.15 | 0.87 | 1.07 | -0.04 | 1.607 | 0.320 | 30.48 | 6.8 |
| 9.5 | 2.67 | 2.62 | 2.43 | -0.07 | 1.18 | 0.86 | 1.03 | -0.06 | 1.635 | 0.313 | 30.17 | 7.1 |
| 9.6 | 2.66 | 2.70 | 2.55 | -0.13 | 1.21 | 0.89 | 1.02 | -0.12 | 1.654 | 0.314 | 30.55 | 7.4 |
| 9.7 | 2.64 | 2.76 | 2.70 | -0.12 | 1.20 | 0.91 | 1.07 | -0.20 | 1.673 | 0.317 | 31.12 | 7.7 |
| 9.8 | 2.69 | 2.84 | 2.77 | -0.09 | 1.18 | 0.95 | 1.21 | -0.24 | 1.697 | 0.328 | 32.62 | 8.1 |
| 9.9 | 2.74 | 2.90 | 2.75 | -0.07 | 1.26 | 1.01 | 1.30 | -0.28 | 1.709 | 0.349 | 35.01 | 8.4 |
| 10.0 | 2.66 | 2.96 | 2.74 | -0.03 | 1.35 | 1.10 | 1.32 | -0.34 | 1.710 | 0.366 | 37.13 | 8.6 |
| 10.1 | 2.57 | 2.97 | 2.80 | 0.08 | 1.25 | 1.19 | 1.32 | -0.31 | 1.707 | 0.367 | 37.56 | 8.6 |
| 10.2 | 2.69 | 2.99 | 2.91 | 0.07 | 1.09 | 1.23 | 1.41 | -0.24 | 1.730 | 0.360 | 37.18 | 8.8 |
| 10.3 | 2.93 | 3.04 | 2.93 | 0.04 | 1.14 | 1.32 | 1.59 | -0.27 | 1.765 | 0.382 | 39.93 | 9.5 |
| 10.4 | 3.05 | 3.06 | 2.91 | 0.10 | 1.32 | 1.43 | 1.73 | -0.31 | 1.783 | 0.419 | 44.15 | 10.1 |
| 10.5 | 3.12 | 3.01 | 2.79 | 0.17 | 1.52 | 1.52 | 1.90 | -0.28 | 1.785 | 0.461 | 49.10 | 10.5 |
| 10.6 | 3.04 | 3.05 | 2.61 | 0.22 | 1.75 | 1.55 | 1.91 | -0.20 | 1.772 | 0.490 | 52.61 | 10.7 |
| 10.7 | 2.88 | 3.06 | 2.54 | 0.15 | 1.84 | 1.70 | 1.85 | -0.12 | 1.758 | 0.511 | 55.44 | 10.7 |
| 10.8 | 2.82 | 3.00 | 2.54 | 0.09 | 1.80 | 1.76 | 1.79 | -0.16 | 1.746 | 0.510 | 55.88 | 10.5 |
| 10.9 | 2.89 | 3.05 | 2.62 | 0.11 | 1.82 | 1.80 | 1.76 | -0.22 | 1.764 | 0.508 | 56.17 | 10.7 |
| 11.0 | 2.94 | 3.15 | 2.77 | 0.17 | 1.94 | 1.97 | 1.83 | -0.22 | 1.799 | 0.532 | 59.33 | 11.4 |
| 11.1 | 2.96 | 3.07 | 2.82 | 0.20 | 2.14 | 2.21 | 2.06 | -0.19 | 1.816 | 0.589 | 66.22 | 12.3 |
| 11.2 | 2.81 | 3.00 | 2.77 | 0.19 | 2.37 | 2.35 | 2.25 | -0.19 | 1.809 | 0.642 | 72.85 | 12.9 |
| 11.3 | 2.60 | 2.91 | 2.67 | 0.26 | 2.42 | 2.55 | 2.45 | -0.25 | 1.789 | 0.692 | 79.20 | 13.4 |
| 11.4 | 2.49 | 2.66 | 2.48 | 0.42 | 2.37 | 2.77 | 2.59 | -0.18 | 1.756 | 0.733 | 84.75 | 13.8 |
| 11.5 | 2.51 | 2.34 | 2.29 | 0.45 | 2.34 | 2.70 | 2.59 | 0.01 | 1.713 | 0.742 | 86.50 | 13.5 |
| 11.6 | 2.60 | 2.37 | 2.28 | 0.40 | 2.46 | 2.51 | 2.56 | 0.10 | 1.718 | 0.732 | 86.01 | 13.3 |
| 11.7 | 2.65 | 2.58 | 2.36 | 0.43 | 2.72 | 2.68 | 2.79 | 0.26 | 1.768 | 0.772 | 91.58 | 14.4 |
| 11.8 | 2.45 | 2.46 | 2.07 | 0.16 | 3.22 | 3.14 | 3.22 | 0.59 | 1.771 | 0.901 | 107.77 | 16.5 |
| 11.9 | 1.76 | 2.04 | 1.49 | -0.42 | 3.36 | 3.41 | 3.24 | 0.40 | 1.664 | 1.003 | 120.96 | 18.0 |
| 12.0 | 1.39 | 1.50 | 1.15 | -0.42 | 3.03 | 3.52 | 3.07 | -0.22 | 1.553 | 1.032 | 125.50 | 18.3 |
| 12.1 | 1.30 | 0.93 | 0.78 | 0.01 | 2.83 | 3.25 | 2.82 | -0.38 | 1.438 | 1.032 | 126.54 | 17.9 |
| 12.2 | 1.17 | 0.74 | 0.68 | 0.22 | 2.75 | 2.80 | 2.39 | -0.20 | 1.351 | 0.980 | 121.16 | 16.8 |
| 12.3 | 1.02 | 0.66 | 0.75 | 0.24 | 2.59 | 2.56 | 2.16 | -0.08 | 1.299 | 0.937 | 116.83 | 15.8 |
| 12.4 | 0.97 | 0.62 | 0.81 | 0.22 | 2.40 | 2.21 | 1.99 | 0.02 | 1.253 | 0.878 | 110.29 | 14.4 |
| 12.5 | 0.97 | 0.80 | 0.92 | 0.19 | 2.27 | 1.99 | 1.89 | 0.05 | 1.251 | 0.819 | 103.82 | 12.8 |
| 12.6 | 0.99 | 0.91 | 1.00 | 0.17 | 2.18 | 1.97 | 1.87 | 0.10 | 1.263 | 0.793 | 101.33 | 12.2 |
| 12.7 | 1.03 | 0.93 | 1.01 | 0.12 | 2.12 | 1.95 | 1.89 | 0.14 | 1.267 | 0.785 | 101.01 | 12.0 |
| 12.8 | 1.08 | 0.97 | 0.97 | 0.07 | 2.16 | 1.91 | 1.92 | 0.16 | 1.274 | 0.784 | 101.71 | 11.9 |
| 12.9 | 0.97 | 0.99 | 0.88 | 0.02 | 2.25 | 2.01 | 1.88 | 0.15 | 1.265 | 0.808 | 105.67 | 12.5 |
| 13.0 | 0.79 | 0.80 | 0.84 | -0.05 | 2.20 | 2.00 | 1.83 | 0.13 | 1.220 | 0.824 | 108.54 | 12.9 |
| 13.1 | 0.68 | 0.72 | 0.74 | -0.07 | 2.07 | 1.86 | 1.75 | 0.05 | 1.169 | 0.809 | 107.44 | 12.7 |
| 13.2 | 0.66 | 0.70 | 0.74 | -0.02 | 1.92 | 1.73 | 1.58 | 0.03 | 1.134 | 0.768 | 102.71 | 11.8 |
| 13.3 | 0.67 | 0.73 | 0.81 | -0.03 | 1.85 | 1.62 | 1.52 | 0.06 | 1.131 | 0.737 | 99.30 | 11.0 |
| 13.4 | 0.63 | 0.75 | 0.79 | -0.07 | 1.80 | 1.57 | 1.49 | 0.05 | 1.118 | 0.725 | 98.52 | 10.8 |
| 13.5 | 0.56 | 0.76 | 0.80 | -0.08 | 1.69 | 1.49 | 1.38 | 0.01 | 1.091 | 0.697 | 95.35 | 10.2 |
| 13.6 | 0.60 | 0.83 | 0.86 | -0.07 | 1.55 | 1.45 | 1.31 | -0.02 | 1.093 | 0.657 | 90.58 | 9.2 |
| 13.7 | 0.65 | 0.84 | 0.92 | -0.05 | 1.50 | 1.45 | 1.26 | -0.02 | 1.100 | 0.637 | 88.49 | 8.7 |
| 13.8 | 0.69 | 0.83 | 1.02 | -0.07 | 1.49 | 1.43 | 1.23 | -0.01 | 1.110 | 0.622 | 86.99 | 8.4 |
| 14.0 | 0.57 | 0.81 | 1.07 | -0.12 | 1.36 | 1.34 | 1.39 | -0.12 | 1.097 | 0.623 | 88.33 | 8.6 |
| 14.5 | 0.80 | 0.88 | 1.04 | 0.04 | 1.11 | 1.13 | 1.31 | -0.14 | 1.095 | 0.541 | 79.49 | 6.4 |
| 15.0 | 0.92 | 1.02 | 0.95 | 0.10 | 1.18 | 1.13 | 1.30 | -0.08 | 1.120 | 0.538 | 81.76 | 6.4 |
| 15.5 | 0.90 | 0.92 | 0.88 | 0.08 | 1.10 | 1.12 | 1.17 | -0.04 | 1.084 | 0.522 | 82.07 | 6.1 |
| 16.0 | 0.98 | 1.03 | 0.98 | 0.06 | 0.98 | 0.98 | 0.99 | -0.03 | 1.095 | 0.449 | 72.76 | 4.6 |
| 16.5 | 0.93 | 1.04 | 0.99 | 0.10 | 1.01 | 0.98 | 1.02 | 0.01 | 1.094 | 0.458 | 76.64 | 4.8 |
| 17.0 | 0.93 | 1.02 | 0.95 | 0.06 | 1.00 | 0.99 | 1.02 | -0.03 | 1.086 | 0.461 | 79.40 | 4.8 |
| 17.5 | 0.96 | 1.08 | 0.99 | 0.14 | 0.92 | 0.94 | 0.96 | 0.01 | 1.094 | 0.430 | 76.26 | 4.3 |
| 18.0 | 1.05 | 1.09 | 1.04 | 0.08 | 0.87 | 0.88 | 0.92 | 0.08 | 1.105 | 0.402 | 73.39 | 3.8 |
| 18.5 | 1.08 | 1.11 | 1.01 | 0.03 | 0.86 | 0.93 | 0.88 | 0.07 | 1.108 | 0.401 | 75.27 | 3.8 |
| 19.0 | 1.11 | 1.19 | 1.16 | 0.00 | 0.85 | 0.87 | 0.78 | 0.08 | 1.135 | 0.367 | 70.70 | 3.3 |
| 19.5 | 1.15 | 1.13 | 1.12 | 0.01 | 1.02 | 1.06 | 0.97 | 0.02 | 1.150 | 0.441 | 87.14 | 4.5 |
| 20.0 | 1.22 | 1.32 | 1.23 | 0.02 | 0.89 | 0.94 | 0.88 | 0.03 | 1.184 | 0.381 | 77.26 | 3.7 |
| 20.5 | 1.37 | 1.50 | 1.34 | -0.07 | 0.90 | 0.94 | 0.90 | -0.04 | 1.239 | 0.369 | 76.62 | 3.8 |
| 21.0 | 1.17 | 1.01 | 1.55 | 0.13 | 1.07 | 1.91 | 1.38 | 0.00 | 1.256 | 0.579 | 123.28 | 7.6 |
| 21.5 | 1.70 | 0.64 | 1.15 | 0.04 | 1.56 | 1.14 | 1.07 | -0.05 | 1.199 | 0.524 | 114.15 | 6.8 |
| 22.0 | 0.92 | 0.92 | 0.76 | 0.16 | 1.12 | 1.17 | 1.26 | 0.09 | 1.080 | 0.546 | 121.81 | 6.7 |
| 22.5 | 0.49 | -0.03 | 0.06 | -0.44 | 1.52 | 1.63 | 1.38 | 0.18 | 0.921 | 0.820 | 187.10 | 16.3 |
| 23.0 | 0.62 | 0.46 | 0.35 | -0.11 | 1.29 | 1.10 | 1.18 | 0.02 | 0.937 | 0.635 | 147.92 | 10.0 |
| 23.5 | 0.47 | 0.49 | 0.42 | -0.13 | 1.13 | 1.16 | 1.06 | -0.05 | 0.914 | 0.611 | 145.57 | 9.6 |
| 24.0 | 0.38 | 0.30 | 0.36 | -0.01 | 1.02 | 0.99 | 0.89 | -0.04 | 0.829 | 0.583 | 141.92 | 10.1 |
| 24.5 | 0.29 | 0.34 | 0.38 | 0.00 | 0.93 | 0.80 | 0.87 | -0.04 | 0.796 | 0.545 | 135.32 | 9.6 |
| 25.0 | 0.38 | 0.39 | 0.44 | 0.05 | 0.80 | 0.81 | 0.80 | 0.02 | 0.806 | 0.497 | 125.90 | 8.1 |

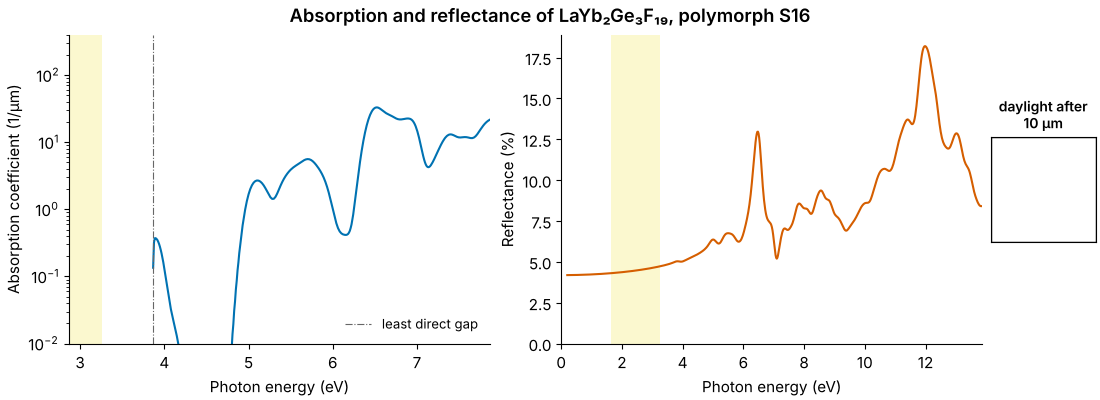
The absorption coefficient of the mean permittivity (left), and the reflectance face on as a mean over polarisations, smoothed by 0.05 eV (middle), moved down by 0.04 eV to HSE06's gap. Yellow marks the visible range. The square is the colour of daylight after 10 µm of the crystal, with no loss to reflection.

Daylight that has passed 10 µm of the crystal has the CIELAB coordinates L* 100, a* 0, b* 0, which is colourless. With no shift it has L* 100, a* 0, b* 0, which is colourless. Daylight and the eye are the CIE's standards, D65 and the observer of 1931. Excitons, which are left out, absorb below the gap, and so could colour it.

These are the most prominent peaks of the mean ε₂ between bands below 14 eV, after smoothing by 0.1 eV. The shares are those of the transitions within 0.25 eV of each, by the shells on which they start and end.

| Energy (eV) | ε₂ | Largest shares |
| --- | --- | --- |
| 5.68 | 0.29 | F p → Ge s 16%, Ge s → Ge s 15% and F p → F p 12% |
| 6.54 | 1.46 | F p → Ge p 15%, Ge s → Ge p 14% and F p → La d 10% |
| 8.80 | 1.35 | F p → Ge s 19%, F p → F p 18% and F p → La f 16% |
| 11.92 | 3.21 | F p → Yb d 26%, F p → F p 16% and F p → La d 14% |

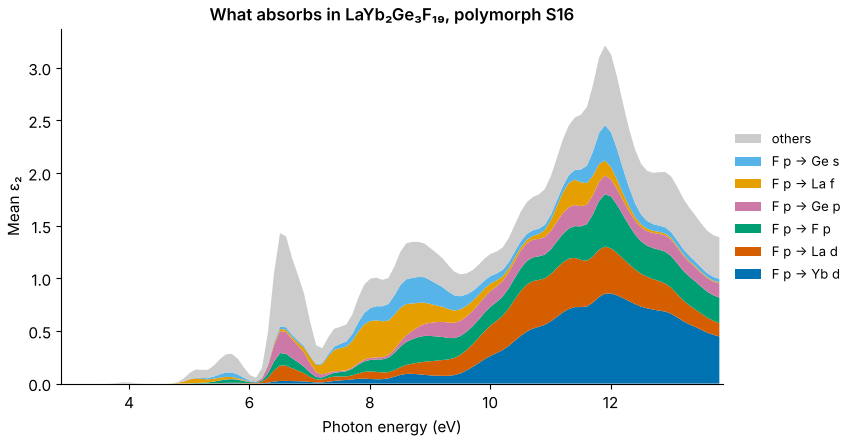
The mean ε₂, moved down by 0.04 eV to HSE06's gap, smoothed by 0.1 eV and split by the shells on which its transitions start and end. The shares are those at the coarser mesh's points, by the states' weights in the atoms' spheres.

#### Energy loss and films

A fast electron loses energy in proportion to −Im(1/ε), which peaks at a plasmon, where ε₁ passes through zero. A peak at which ε₁ stays far from zero comes from transitions between bands, and the main plasmon can lie above the range shown. Local fields, which are left out, move such peaks, and transitions above 30 eV count here only by their static part. The curve is highest near the end of its range, and isn't reliable there, since local fields can damp such a rise strongly and the calculated bands are running out.

A free-standing film of thickness d passes the share |(1 − r²) e^(iδ) / (1 − r² e^(2iδ))|² of the light, with r = (√ε − 1)/(√ε + 1) and δ = 2π √ε d/λ. The table gives it in %, for the mean permittivity.

| Wavelength (nm) | 50 nm | 200 nm | 1000 nm |
| --- | --- | --- | --- |
| 193 | 28.0 | 1.0 | 0.0 |
| 248 | 76.9 | 61.6 | 16.3 |
| 355 | 82.9 | 91.0 | 93.7 |
| 405 | 84.9 | 83.1 | 86.2 |
| 486 | 87.8 | 90.2 | 87.3 |
| 589 | 90.7 | 99.7 | 94.0 |
| 656 | 92.2 | 99.1 | 87.1 |
| 1064 | 96.6 | 85.0 | 96.6 |
| 1550 | 98.3 | 86.0 | 99.7 |
| 2500 | 99.3 | 92.0 | 93.5 |

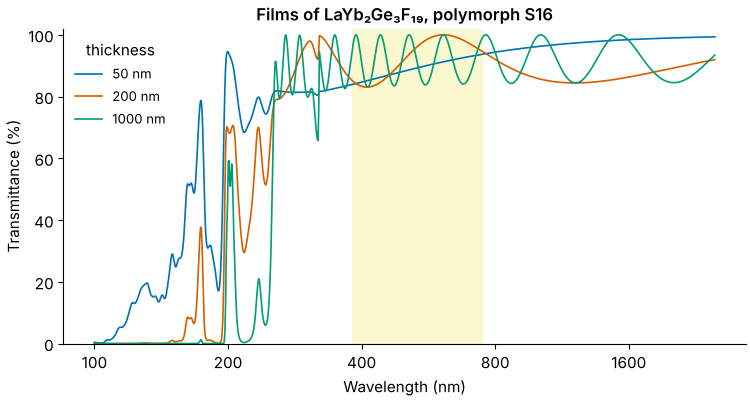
The transmittance of free-standing films of fine grains, with their interference fringes, moved down by 0.04 eV to HSE06's gap. Yellow marks the visible range.

#### Refractive index

Under the gap the principal indices are the roots of the tensor's eigenvalues, and the birefringence is the greatest less the least. The lattice's part, which lowers the index in the infrared, is left out.

| Wavelength (nm) | Least | Middle | Greatest | Mean | Birefringence |
| --- | --- | --- | --- | --- | --- |
| 355 | 1.552 | 1.566 | 1.573 | 1.564 | 0.022 |
| 405 | 1.539 | 1.552 | 1.559 | 1.550 | 0.020 |
| 486 | 1.528 | 1.539 | 1.547 | 1.538 | 0.019 |
| 589 | 1.521 | 1.531 | 1.539 | 1.530 | 0.018 |
| 656 | 1.518 | 1.528 | 1.535 | 1.527 | 0.017 |
| 1064 | 1.511 | 1.520 | 1.527 | 1.519 | 0.017 |
| 1550 | 1.508 | 1.517 | 1.525 | 1.517 | 0.017 |
| 2500 | 1.507 | 1.516 | 1.523 | 1.515 | 0.016 |
| 5000 | 1.506 | 1.515 | 1.523 | 1.515 | 0.016 |

The Abbe number is (n₅₈₉ − 1)/(n₄₈₆ − n₆₅₆) = 0.5301/0.01113 = 48. Infrared phonons and excitons, which are missing, would both lower it.

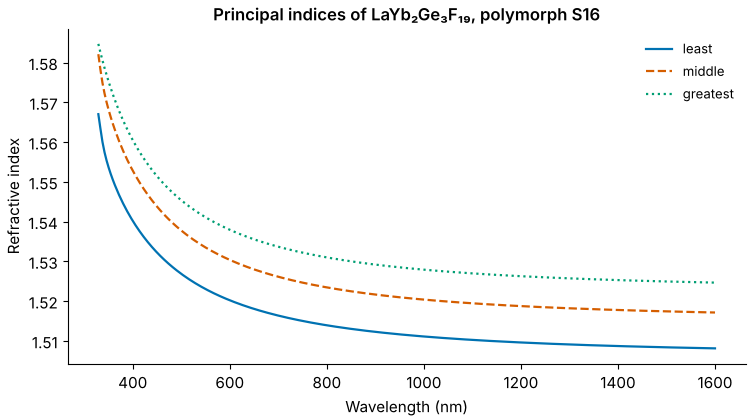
The three principal refractive indices where the crystal doesn't absorb by direct transitions, moved down by 0.04 eV to HSE06's gap. The lattice's part is left out.

Up to 2.90 eV the mean permittivity fits Sellmeier's form n² = 1.6571 + 0.6371 λ²/(λ² − 0.02386), with λ in µm, and misses by 2.5e-05 as a root mean square. From it come the group index, n − λ dn/dλ, and the dispersion of the group velocity, λ³/(2πc²) d²n/dλ². The lattice's part, which turns the dispersion negative in the infrared, is left out.

| Wavelength (nm) | Index | Group index | Dispersion (fs²/mm) |
| --- | --- | --- | --- |
| 486 | 1.538 | 1.590 | 152 |
| 589 | 1.530 | 1.563 | 113 |
| 656 | 1.527 | 1.553 | 97 |
| 1064 | 1.519 | 1.528 | 54 |
| 1550 | 1.517 | 1.521 | 35 |
| 2500 | 1.515 | 1.517 | 22 |

#### As a solar absorber

A film of thickness d with a mirror behind it absorbs the share 1 − exp(−2αd) of each energy in the standard spectrum AM1.5G (ASTM G173, 1000 W/m²), which gives its short-circuit current J. Its dark current is taken as the emission of a perfect absorber with its gap of 3.8637 eV, without spin–orbit coupling, at 300 K: J₀ = 2πq (kT)³ (x² + 2x + 2) exp(−x)/(h³c²) = 7.67e-59 mA/cm², with q the electron's charge and x the gap over kT. So a weak edge lowers the current, and isn't allowed to raise the open-circuit voltage, V = kT ln(J/J₀ + 1)/q. The efficiency is the greatest power on the diode's curve, J × V × the fill factor, over the sunlight's. All the sunlight above the gap would give 0.0 mA/cm² and 0.1%, which is Shockley and Queisser's limit. Defects, reflection and transport are left out.

| Thickness (nm) | J (mA/cm²) | Share of the light above the gap (%) | V (V) | Fill factor | Efficiency (%) |
| --- | --- | --- | --- | --- | --- |
| 50 | 0.00 | 3 | 3.284 | 0.954 | 0.0 |
| 100 | 0.00 | 5 | 3.302 | 0.954 | 0.0 |
| 200 | 0.00 | 10 | 3.319 | 0.955 | 0.0 |
| 500 | 0.01 | 23 | 3.340 | 0.955 | 0.0 |
| 1000 | 0.02 | 39 | 3.355 | 0.955 | 0.1 |
| 2000 | 0.03 | 61 | 3.366 | 0.955 | 0.1 |
| 5000 | 0.04 | 84 | 3.374 | 0.955 | 0.1 |

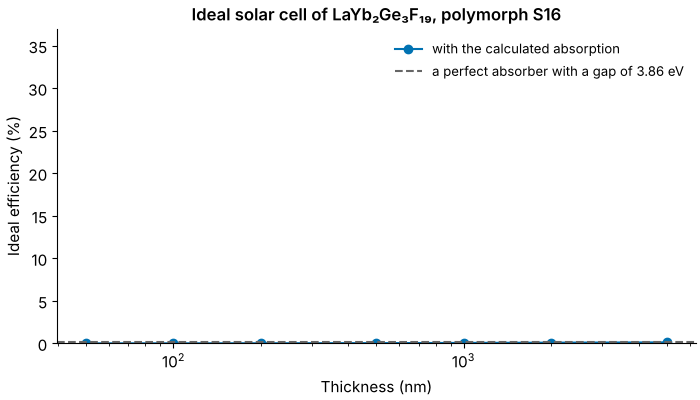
An ideal solar cell's efficiency against the film's thickness, with two passes of the light and a perfect absorber's dark current.

#### Error bars

Each value was found again from the coarser mesh's spectrum, and with the gap raised by its own error bar. Its error bar is the root of the sum of the two changes' squares. That covers the sampling of the Brillouin zone alone. The last column has each value with r²SCAN+rVV10+U's own gap. Neither covers excitons, local fields or the lattice's motion.

|  | Finer mesh | Coarser mesh | Gap raised by its error bar | ± | With no shift |
| --- | --- | --- | --- | --- | --- |
| Mean electronic permittivity after the shift | 2.294 | 2.294 | 2.294 | 0.000 | 2.290 |
| Least principal permittivity | 2.269 | 2.269 | 2.269 | 0.000 | 2.266 |
| Greatest principal permittivity | 2.318 | 2.319 | 2.318 | 0.000 | 2.314 |
| Mean index at 589 nm | 1.5301 | 1.5302 | 1.5301 | 0.0001 | 1.5286 |
| Birefringence at 589 nm without local fields | 0.0178 | 0.0177 | 0.0178 | 0.0001 | 0.0177 |
| Abbe number | 47.6 | 47.6 | 47.6 | 0.0 | 48.2 |
| Energy at which absorption first reaches 1 per µm (eV) | 4.961 | 4.961 | 4.961 | 0.000 | 5.001 |
| Absorption 0.5 eV above the least direct gap (1/µm) | 0.00 | 0.00 | 0.00 | 0.00 | 0.00 |
| Absorption 1 eV above the least direct gap (1/µm) | 0.11 | 0.12 | 0.11 | 0.00 | 0.11 |
| Ideal solar efficiency of a 500 nm film (%) | 0.03 | 0.03 | 0.03 | 0.00 | 0.02 |
| Ideal solar efficiency of a 2 µm film (%) | 0.09 | 0.09 | 0.09 | 0.00 | 0.06 |
| Solar limit of a perfect absorber with the same gap (%) | 0.14 | 0.14 | 0.14 | 0.00 | 0.09 |
| Reflectance at 589 nm (%) | 4.39 | 4.39 | 4.39 | 0.00 | 4.37 |

The error bar of HSE06's gaps is the 0.0001 eV between its two meshes, and covers the mesh alone.

#### Limits

The filling of the f shell comes from one start, and other fillings weren't searched here.

The shift rests on HSE06. Another hybrid can give another gap, which the error bars don't cover.

Local fields differ between the axes, so they can change the birefringence by far more than its error bar here. A self-consistent response to a field includes them, and this spectrum doesn't.

Gaussians at a few k-points give the absorption just above the edge as separate bumps, and what they spill under the least direct gap is cut from ε₂ but kept in ε₁. So the onset and any thin film's efficiency are rough.

Transitions within an open shell (d–d or f–f), which are weak but can set a crystal's colour, aren't described by independent electrons. Nor are the multiplets and the pull of a hole left in such a shell, so an edge that starts on one is rough.

```

mean index at 589 nm: 1.566, not 1.530 (2% more)
local fields are still left out, and the other values, tables and pictures keep the first bands
wall time: 5323 s on 16 CPU cores (Intel(R) Xeon(R) Processor)
```

Further known sources of error: the limited number of empty bands.

## Carrier masses of LaYb2Ge3F19 (S16)

The bands are VASP's, in r²SCAN, with a Hubbard U where the polymorph has one.

The values are those of state S16, which stands for the polymorph.

### The bands

The cell, in Å, is the one relaxed in r²SCAN+rVV10, with 50 atoms. Tensors below are in its Cartesian frame, directions in square brackets are the nearest short multiples of its vectors, within 8°, and k-points are fractions of its reciprocal vectors.

```
    0.0000    -5.3498     0.0000
   -7.8927     0.0000     0.0114
    1.5513     0.0000   -16.3055
```

The density was found in r²SCAN+U without spin–orbit coupling, in VASP, with plane waves to 500 eV on a 5×4×2 mesh. rVV10, which serves the forces, is left out. The density didn't settle in the first tries, of 89 and 200 steps, which the time below includes. The energy was then minimised directly in 80 steps, and the iterations shown are a restart from those orbitals. U − J is 6.9 eV on Yb f, as fixed by matching HSE06's gap in this compound. The moments were started opposed, as in the lowest of the calculated orders that fit this cell, and the cell ended with 0.0 μB. That state is kept at every temperature.

VASP printed these iterations, with the energy, its change and the residuals:

```
       N       E                     dE             d eps       ncg     rms          rms(c)
DAV:   1    -0.569253758021E+03   -0.56925E+03   -0.52117E-03 38175   0.351E-01    0.573E-01
DAV:   2    -0.569253828813E+03   -0.70793E-04   -0.80233E-04 27783   0.136E-01    0.550E-01
DAV:   3    -0.569253834050E+03   -0.52370E-05   -0.14766E-04 15516   0.102E-01    0.525E-01
DAV:   4    -0.569253847131E+03   -0.13081E-04   -0.54504E-05 14364   0.164E-01    0.159E-01
DAV:   5    -0.569253851848E+03   -0.47170E-05   -0.64827E-05 14094   0.649E-02
   1 F= -.56925385E+03 E0= -.56925385E+03  d E =-.907581E-20  mag=    -0.0000
```

Transport needs the bands' slopes within a few kT of each edge, which a uniform mesh smooths over where a valley is narrow. So the levels were found on an 8×6×4 mesh. No band bends sharply enough near an edge to need a finer spacing there. The mesh has 70 distinct k-points. 4 valence and 12 conduction levels come within 1.2 eV of the edges, and BoltzTraP2 fitted each by a Fourier series that reaches 120 Å in real space. The density, the levels and the fit took 19189 s on 60 CPUs (AMD EPYC).

These are the levels in eV that VASP returned at those k-points, beginning with the nearest to either edge. V1 is the highest valence level and C1 the lowest conduction level.

| k | V3 | V2 | V1 | C1 | C2 | C3 |
| --- | --- | --- | --- | --- | --- | --- |
| (0.5, 0, 0) | 0.5951 | 0.6071 | 0.6123 | 4.4942 | 4.4942 | 4.6815 |
| (0.5, 0, 0.25) | 0.5976 | 0.6045 | 0.6097 | 4.4942 | 4.4942 | 4.6816 |
| (0.5, 0, 0.5) | 0.5984 | 0.6037 | 0.6037 | 4.4942 | 4.4942 | 4.6818 |
| (0.5, 0.5, 0) | 0.5952 | 0.6107 | 0.6156 | 4.4972 | 4.4975 | 4.6831 |
| (0.375, 0, 0) | 0.5889 | 0.5996 | 0.6036 | 4.4948 | 4.4950 | 4.6828 |
| (0.375, 0, 0.25) | 0.5911 | 0.5974 | 0.6014 | 4.4948 | 4.4949 | 4.6829 |
| (0.375, 0, 0.5) | 0.5922 | 0.5963 | 0.5963 | 4.4949 | 4.4949 | 4.6832 |
| (0.5, 0.167, 0.5) | 0.5994 | 0.6036 | 0.6046 | 4.4949 | 4.4950 | 4.6822 |
| (0.5, 0.167, −0.25) | 0.5981 | 0.6048 | 0.6100 | 4.4949 | 4.4950 | 4.6820 |
| (0.5, 0.167, 0) | 0.5951 | 0.6079 | 0.6131 | 4.4950 | 4.4950 | 4.6819 |
| (0.5, 0.167, 0.25) | 0.5973 | 0.6057 | 0.6108 | 4.4950 | 4.4950 | 4.6819 |
| (0.5, 0.333, 0) | 0.5951 | 0.6097 | 0.6147 | 4.4964 | 4.4966 | 4.6827 |
| (0.375, 0.167, 0) | 0.5898 | 0.6013 | 0.6052 | 4.4955 | 4.4958 | 4.6829 |
| (0.375, 0.167, 0.25) | 0.5916 | 0.5995 | 0.6035 | 4.4955 | 4.4958 | 4.6830 |
| (0.375, 0.167, 0.5) | 0.5947 | 0.5964 | 0.5987 | 4.4955 | 4.4957 | 4.6831 |
| (0.375, 0.167, −0.25) | 0.5925 | 0.5987 | 0.6027 | 4.4955 | 4.4958 | 4.6830 |
| (0.25, 0, 0) | 0.5656 | 0.5864 | 0.5876 | 4.4961 | 4.4963 | 4.6863 |
| (0.25, 0, 0.25) | 0.5689 | 0.5832 | 0.5844 | 4.4962 | 4.4963 | 4.6864 |
| (0.25, 0, 0.5) | 0.5757 | 0.5767 | 0.5767 | 4.4962 | 4.4962 | 4.6867 |
| (0.5, 0.333, −0.25) | 0.5983 | 0.6064 | 0.6115 | 4.4964 | 4.4966 | 4.6829 |
| (0.5, 0.333, 0.25) | 0.5976 | 0.6072 | 0.6123 | 4.4965 | 4.4966 | 4.6828 |
| (0.5, 0.333, 0.5) | 0.6002 | 0.6043 | 0.6053 | 4.4965 | 4.4966 | 4.6830 |
| (0.125, 0, 0) | 0.5339 | 0.5768 | 0.5783 | 4.4969 | 4.4977 | 4.6904 |
| (0.25, 0.167, −0.25) | 0.5730 | 0.5871 | 0.5883 | 4.4969 | 4.4972 | 4.6862 |
| (0.125, 0, 0.25) | 0.5406 | 0.5703 | 0.5719 | 4.4970 | 4.4976 | 4.6905 |
| (0.25, 0.167, 0) | 0.5708 | 0.5892 | 0.5904 | 4.4970 | 4.4972 | 4.6861 |
| (0.25, 0.167, 0.25) | 0.5743 | 0.5861 | 0.5871 | 4.4970 | 4.4972 | 4.6862 |
| (0.25, 0.167, 0.5) | 0.5786 | 0.5818 | 0.5828 | 4.4970 | 4.4972 | 4.6862 |
| (0.375, 0.333, 0) | 0.5918 | 0.6050 | 0.6088 | 4.4970 | 4.4974 | 4.6836 |
| (0, 0, 0) | 0.5185 | 0.5726 | 0.5753 | 4.4971 | 4.4981 | 4.6922 |
| (0.375, 0.333, 0.25) | 0.5938 | 0.6030 | 0.6068 | 4.4971 | 4.4974 | 4.6837 |
| (0.375, 0.333, 0.5) | 0.5976 | 0.5991 | 0.6015 | 4.4971 | 4.4973 | 4.6838 |
| (0.375, 0.333, −0.25) | 0.5947 | 0.6020 | 0.6059 | 4.4971 | 4.4974 | 4.6837 |
| (0, 0, 0.25) | 0.5272 | 0.5645 | 0.5673 | 4.4972 | 4.4979 | 4.6923 |
| (0.5, 0.5, 0.25) | 0.5981 | 0.6076 | 0.6126 | 4.4972 | 4.4974 | 4.6833 |
| (0.125, 0, 0.5) | 0.5545 | 0.5565 | 0.5565 | 4.4973 | 4.4973 | 4.6907 |
| (0.5, 0.5, 0.5) | 0.6002 | 0.6053 | 0.6053 | 4.4973 | 4.4973 | 4.6835 |
| (0, 0, 0.5) | 0.5443 | 0.5475 | 0.5475 | 4.4976 | 4.4976 | 4.6923 |
| (0.125, 0.167, 0) | 0.5451 | 0.5803 | 0.5820 | 4.4978 | 4.4986 | 4.6900 |
| (0.125, 0.167, −0.25) | 0.5491 | 0.5764 | 0.5781 | 4.4978 | 4.4986 | 4.6901 |
| (0.375, 0.5, 0) | 0.5928 | 0.6068 | 0.6106 | 4.4978 | 4.4982 | 4.6841 |
| (0.375, 0.5, 0.25) | 0.5954 | 0.6042 | 0.6080 | 4.4979 | 4.4982 | 4.6842 |
| (0, 0.167, 0) | 0.5326 | 0.5767 | 0.5795 | 4.4980 | 4.4991 | 4.6921 |
| (0, 0.167, −0.25) | 0.5380 | 0.5716 | 0.5744 | 4.4980 | 4.4991 | 4.6922 |
| (0.125, 0.167, 0.25) | 0.5520 | 0.5735 | 0.5753 | 4.4980 | 4.4984 | 4.6901 |
| (0.375, 0.5, 0.5) | 0.5978 | 0.6017 | 0.6017 | 4.4980 | 4.4980 | 4.6846 |
| (0.125, 0.167, 0.5) | 0.5614 | 0.5642 | 0.5662 | 4.4981 | 4.4984 | 4.6902 |
| (0, 0.167, 0.25) | 0.5413 | 0.5681 | 0.5712 | 4.4983 | 4.4988 | 4.6922 |
| (0, 0.167, 0.5) | 0.5541 | 0.5555 | 0.5587 | 4.4984 | 4.4988 | 4.6922 |
| (0.25, 0.333, 0) | 0.5809 | 0.5953 | 0.5963 | 4.4986 | 4.4988 | 4.6864 |
| (0.25, 0.333, 0.25) | 0.5832 | 0.5931 | 0.5940 | 4.4986 | 4.4988 | 4.6865 |
| (0.25, 0.333, 0.5) | 0.5865 | 0.5898 | 0.5907 | 4.4986 | 4.4988 | 4.6866 |
| (0.25, 0.333, −0.25) | 0.5827 | 0.5935 | 0.5945 | 4.4986 | 4.4989 | 4.6865 |
| (0.125, 0.333, 0) | 0.5666 | 0.5876 | 0.5895 | 4.4995 | 4.5004 | 4.6900 |
| (0.125, 0.333, −0.25) | 0.5687 | 0.5856 | 0.5875 | 4.4995 | 4.5004 | 4.6900 |
| (0.25, 0.5, 0) | 0.5855 | 0.5986 | 0.5994 | 4.4995 | 4.4996 | 4.6868 |
| (0.25, 0.5, 0.25) | 0.5876 | 0.5966 | 0.5974 | 4.4995 | 4.4996 | 4.6870 |
| (0.25, 0.5, 0.5) | 0.5919 | 0.5926 | 0.5926 | 4.4995 | 4.4995 | 4.6874 |
| (0, 0.333, 0) | 0.5596 | 0.5847 | 0.5878 | 4.4997 | 4.5011 | 4.6920 |
| (0.125, 0.333, 0.25) | 0.5713 | 0.5829 | 0.5850 | 4.4997 | 4.5002 | 4.6900 |
| (0, 0.333, −0.25) | 0.5622 | 0.5822 | 0.5853 | 4.4998 | 4.5011 | 4.6920 |
| (0.125, 0.333, 0.5) | 0.5758 | 0.5783 | 0.5805 | 4.4998 | 4.5001 | 4.6901 |
| (0, 0.333, 0.25) | 0.5654 | 0.5789 | 0.5822 | 4.5001 | 4.5007 | 4.6920 |
| (0, 0.333, 0.5) | 0.5716 | 0.5725 | 0.5759 | 4.5001 | 4.5007 | 4.6920 |
| (0.125, 0.5, 0) | 0.5770 | 0.5913 | 0.5933 | 4.5003 | 4.5013 | 4.6901 |
| (0.125, 0.5, 0.25) | 0.5795 | 0.5889 | 0.5910 | 4.5004 | 4.5012 | 4.6903 |
| (0, 0.5, 0) | 0.5725 | 0.5887 | 0.5919 | 4.5005 | 4.5020 | 4.6918 |
| (0, 0.5, 0.25) | 0.5754 | 0.5858 | 0.5892 | 4.5007 | 4.5018 | 4.6919 |
| (0.125, 0.5, 0.5) | 0.5828 | 0.5853 | 0.5853 | 4.5008 | 4.5008 | 4.6905 |
| (0, 0.5, 0.5) | 0.5785 | 0.5823 | 0.5823 | 4.5012 | 4.5012 | 4.6919 |

BoltzTraP2 returned 0.6156 eV for the valence band's top and 4.4942 eV for the conduction band's bottom. Their difference is a gap of 3.879 eV, against 0.603 eV in the run that relaxed the cell, which had rVV10 and other settings, and no Hubbard term. The gap is left as it is, with no hybrid's correction.

A series can swing between its points, so 36 further k-points beside the edges were calculated and kept out of the fit:

| k | V1 calculated | V1 fitted | C1 calculated | C1 fitted |
| --- | --- | --- | --- | --- |
| (0.379, −0.012, −0.011) | 0.6040 | 0.6040 | 4.4947 | 4.4948 |
| (0.355, −0.009, 0.028) | 0.6010 | 0.6012 | 4.4950 | 4.4950 |
| (0.363, 0.032, −0.071) | 0.6019 | 0.6021 | 4.4949 | 4.4949 |
| (0.324, 0.059, 0.057) | 0.5969 | 0.5973 | 4.4954 | 4.4954 |
| (0.379, −0.012, 0.239) | 0.6020 | 0.6020 | 4.4948 | 4.4948 |
| (0.355, −0.009, 0.278) | 0.5984 | 0.5983 | 4.4950 | 4.4950 |
| (0.363, 0.032, 0.179) | 0.6009 | 0.6013 | 4.4949 | 4.4949 |
| (0.324, 0.059, 0.307) | 0.5939 | 0.5935 | 4.4954 | 4.4955 |
| (−0.496, −0.012, −0.011) | 0.6122 | 0.6123 | 4.4942 | 4.4942 |
| (0.48, −0.009, 0.028) | 0.6119 | 0.6120 | 4.4942 | 4.4942 |
| (0.488, 0.032, −0.071) | 0.6119 | 0.6121 | 4.4942 | 4.4942 |
| (0.449, 0.059, 0.057) | 0.6107 | 0.6108 | 4.4944 | 4.4944 |
| (−0.496, −0.012, 0.239) | 0.6099 | 0.6099 | 4.4942 | 4.4942 |
| (0.48, −0.009, 0.278) | 0.6089 | 0.6086 | 4.4942 | 4.4942 |
| (0.488, 0.032, 0.179) | 0.6109 | 0.6112 | 4.4942 | 4.4942 |
| (0.449, 0.059, 0.307) | 0.6074 | 0.6067 | 4.4944 | 4.4944 |
| (−0.496, −0.012, 0.489) | 0.6039 | 0.6037 | 4.4942 | 4.4942 |
| (0.48, −0.009, −0.472) | 0.6043 | 0.6037 | 4.4942 | 4.4942 |
| (0.488, 0.032, 0.429) | 0.6056 | 0.6045 | 4.4942 | 4.4942 |
| (0.449, 0.059, −0.443) | 0.6038 | 0.6032 | 4.4944 | 4.4944 |
| (−0.496, 0.155, −0.011) | 0.6129 | 0.6130 | 4.4949 | 4.4949 |
| (0.48, 0.158, 0.028) | 0.6128 | 0.6129 | 4.4949 | 4.4949 |
| (0.488, 0.199, −0.071) | 0.6129 | 0.6130 | 4.4952 | 4.4952 |
| (0.449, 0.226, 0.057) | 0.6123 | 0.6125 | 4.4956 | 4.4956 |
| (−0.496, 0.322, −0.011) | 0.6145 | 0.6146 | 4.4964 | 4.4963 |
| (0.48, 0.325, 0.028) | 0.6145 | 0.6145 | 4.4964 | 4.4964 |
| (0.488, 0.365, −0.071) | 0.6146 | 0.6147 | 4.4967 | 4.4966 |
| (0.449, 0.392, 0.057) | 0.6142 | 0.6144 | 4.4970 | 4.4969 |
| (−0.496, 0.322, 0.239) | 0.6124 | 0.6125 | 4.4964 | 4.4964 |
| (0.48, 0.325, 0.278) | 0.6114 | 0.6112 | 4.4964 | 4.4964 |
| (0.488, 0.365, 0.179) | 0.6137 | 0.6140 | 4.4968 | 4.4967 |
| (0.449, 0.392, 0.307) | 0.6104 | 0.6097 | 4.4970 | 4.4970 |
| (−0.496, 0.488, −0.011) | 0.6156 | 0.6156 | 4.4972 | 4.4972 |
| (0.48, 0.491, 0.028) | 0.6155 | 0.6155 | 4.4972 | 4.4972 |
| (0.488, −0.468, −0.071) | 0.6153 | 0.6155 | 4.4972 | 4.4972 |
| (0.449, −0.441, 0.057) | 0.6144 | 0.6146 | 4.4972 | 4.4972 |

Over all the bands, weighted by how near each level is to its edge, the root mean square miss is 0.3 meV. The series doesn't overshoot the calculated edges.

### Valleys and band edges

A valley is a minimum of a band's distance from the gap. Minima with a barrier of under 15 meV between them count as one valley, which is placed at a point of symmetry if it holds one, and its depth is that of its lowest point. These lie within 0.3 eV of their edge. Copies are those that symmetry makes, less any that are joined in that way, and more copies or bands hold more carriers at the same energy. Each band here holds one electron to a cell, since the two spins are counted apart.

| Carriers | k | Depth (eV) | Copies | Bands |
| --- | --- | --- | --- | --- |
| holes | (0.5, 0.5, 0) | 0.000 | 1 | 2 |
| holes | (0.5, 0.5, 0.5) | 0.010 | 1 | 2 |
| electrons | (0.5, 0, 0.5) | 0.000 | 1 | 2 |
| electrons | (0.5, 0, 0) | 0.187 | 1 | 1 |
| electrons | (0.5, 0, 0.5) | 0.188 | 1 | 1 |

The highest valence band is 0.07 eV wide among the calculated points, and the lowest conduction band 0.01 eV.

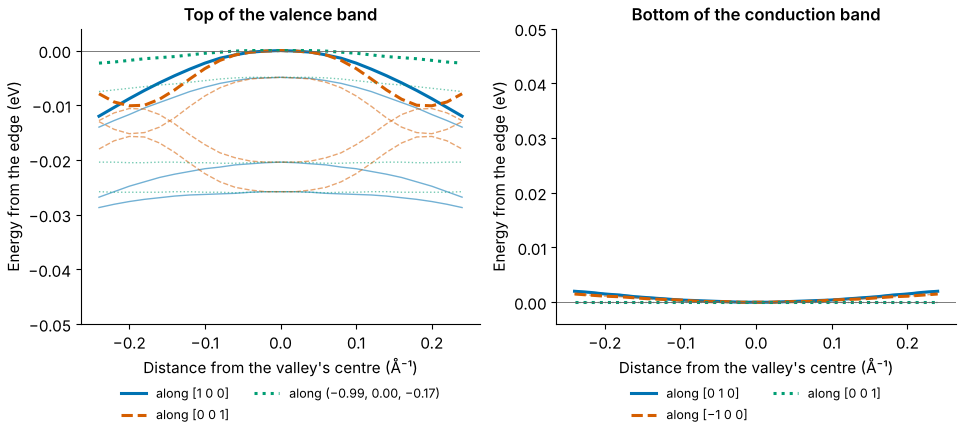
The interpolated bands of LaYb2Ge3F19 (S16) near each edge, in r²SCAN+U, along the three principal axes of that side's conductivity. Thick lines are the band at the edge, and thin ones any of the next three that come into view. The two panels have their own scales.

The band at the holes' edge, in eV from that edge, through k = (0.5, 0.5, 0):

| Distance (Å⁻¹) | Along [1 0 0] | Along [0 0 1] | Along (−0.99, 0.00, −0.17) |
| --- | --- | --- | --- |
| −0.24 | −0.0120 | −0.0079 | −0.0023 |
| −0.22 | −0.0104 | −0.0094 | −0.0021 |
| −0.20 | −0.0088 | −0.0101 | −0.0018 |
| −0.18 | −0.0073 | −0.0100 | −0.0015 |
| −0.16 | −0.0059 | −0.0089 | −0.0013 |
| −0.14 | −0.0046 | −0.0072 | −0.0011 |
| −0.12 | −0.0034 | −0.0052 | −0.0008 |
| −0.10 | −0.0023 | −0.0033 | −0.0005 |
| −0.08 | −0.0014 | −0.0018 | −0.0003 |
| −0.06 | −0.0008 | −0.0008 | −0.0001 |
| −0.04 | −0.0003 | −0.0003 | 0.0000 |
| −0.02 | −0.0001 | −0.0001 | 0.0000 |
| 0.00 | 0.0000 | 0.0000 | 0.0000 |
| 0.02 | −0.0001 | −0.0001 | 0.0000 |
| 0.04 | −0.0003 | −0.0003 | 0.0000 |
| 0.06 | −0.0008 | −0.0008 | −0.0001 |
| 0.08 | −0.0014 | −0.0018 | −0.0003 |
| 0.10 | −0.0023 | −0.0033 | −0.0005 |
| 0.12 | −0.0034 | −0.0052 | −0.0008 |
| 0.14 | −0.0046 | −0.0072 | −0.0011 |
| 0.16 | −0.0059 | −0.0089 | −0.0013 |
| 0.18 | −0.0073 | −0.0100 | −0.0015 |
| 0.20 | −0.0088 | −0.0101 | −0.0018 |
| 0.22 | −0.0104 | −0.0094 | −0.0021 |
| 0.24 | −0.0120 | −0.0079 | −0.0023 |

Its rise is its mean move away from the gap at ±0.04 Å⁻¹, and a parabola has m/mₑ = 3.81 eV Å² × k² over that rise. These masses are the fitted series' at this one point, and the next section's average over all the warm carriers.

| Along | Rise (meV) | Mass (mₑ) |
| --- | --- | --- |
| [1 0 0] | 0.30 | 20 |
| [0 0 1] | 0.30 | 20 |
| (−0.99, 0.00, −0.17) | 0.00 | flat |

The band at the electrons' edge, in eV from that edge, through k = (0.5, 0, 0.5):

| Distance (Å⁻¹) | Along [0 1 0] | Along [−1 0 0] | Along [0 0 1] |
| --- | --- | --- | --- |
| −0.24 | 0.0020 | 0.0015 | 0.0000 |
| −0.22 | 0.0018 | 0.0013 | 0.0000 |
| −0.20 | 0.0015 | 0.0011 | 0.0000 |
| −0.18 | 0.0013 | 0.0010 | 0.0000 |
| −0.16 | 0.0010 | 0.0008 | 0.0000 |
| −0.14 | 0.0008 | 0.0006 | 0.0000 |
| −0.12 | 0.0006 | 0.0005 | 0.0000 |
| −0.10 | 0.0004 | 0.0004 | 0.0000 |
| −0.08 | 0.0003 | 0.0002 | 0.0000 |
| −0.06 | 0.0002 | 0.0001 | 0.0000 |
| −0.04 | 0.0001 | 0.0001 | 0.0000 |
| −0.02 | 0.0000 | 0.0000 | 0.0000 |
| 0.00 | 0.0000 | 0.0000 | 0.0000 |
| 0.02 | 0.0000 | 0.0000 | 0.0000 |
| 0.04 | 0.0001 | 0.0001 | 0.0000 |
| 0.06 | 0.0002 | 0.0001 | 0.0000 |
| 0.08 | 0.0003 | 0.0002 | 0.0000 |
| 0.10 | 0.0004 | 0.0004 | 0.0000 |
| 0.12 | 0.0006 | 0.0005 | 0.0000 |
| 0.14 | 0.0008 | 0.0006 | 0.0000 |
| 0.16 | 0.0010 | 0.0008 | 0.0000 |
| 0.18 | 0.0013 | 0.0010 | 0.0000 |
| 0.20 | 0.0015 | 0.0011 | 0.0000 |
| 0.22 | 0.0018 | 0.0013 | 0.0000 |
| 0.24 | 0.0020 | 0.0015 | 0.0000 |

Its rises and masses are found in the same way.

| Along | Rise (meV) | Mass (mₑ) |
| --- | --- | --- |
| [0 1 0] | 0.10 | flat |
| [−1 0 0] | 0.10 | flat |
| [0 0 1] | 0.00 | flat |

### Effective masses

The mass that counts for conduction averages over every valley and band that the carriers occupy. With one time τ between collisions, σ = ne²τ/m, so the calculated σ/τ and n give the tensor 1/m without any knowledge of τ.

For holes at 300 K, BoltzTraP2 returned these densities and conductivities, with σ/τ in 10¹⁶ S/(m s):

| Fermi level into the band (eV) | Holes per cm³ | xx | xy | xz | yy | yz | zz |
| --- | --- | --- | --- | --- | --- | --- | --- |
| −0.310 | 1.26×10¹⁶ | 0.0003 | 0.0000 | 0.0000 | 0.0008 | 0.0000 | 0.0006 |
| −0.290 | 2.73×10¹⁶ | 0.0007 | 0.0000 | −0.0001 | 0.0018 | 0.0000 | 0.0012 |
| −0.270 | 5.92×10¹⁶ | 0.0015 | 0.0000 | −0.0002 | 0.0039 | 0.0000 | 0.0027 |
| −0.250 | 1.28×10¹⁷ | 0.0032 | 0.0000 | −0.0005 | 0.0084 | 0.0000 | 0.0058 |
| −0.230 | 2.78×10¹⁷ | 0.0070 | 0.0000 | −0.0010 | 0.0182 | 0.0000 | 0.0125 |
| −0.210 | 6.02×10¹⁷ | 0.0152 | 0.0000 | −0.0022 | 0.0395 | 0.0000 | 0.0272 |
| −0.190 | 1.31×10¹⁸ | 0.0329 | 0.0000 | −0.0047 | 0.0857 | 0.0000 | 0.0588 |
| −0.170 | 2.83×10¹⁸ | 0.0713 | 0.0000 | −0.0101 | 0.1856 | 0.0000 | 0.1275 |
| −0.150 | 6.13×10¹⁸ | 0.1545 | 0.0000 | −0.0219 | 0.4019 | 0.0000 | 0.2760 |
| −0.130 | 1.33×10¹⁹ | 0.3343 | 0.0000 | −0.0472 | 0.8689 | 0.0000 | 0.5967 |
| −0.110 | 2.86×10¹⁹ | 0.7220 | 0.0000 | −0.1018 | 1.8732 | 0.0000 | 1.2861 |
| −0.090 | 6.16×10¹⁹ | 1.5531 | 0.0000 | −0.2177 | 4.0130 | 0.0000 | 2.7542 |

Between those rows, the 1.0×10¹⁷ holes per cm³ of a net doping of 10¹⁷ have this σ/τ, in the same unit:

```
    0.002521     0.000000    -0.000357
    0.000000     0.006563     0.000000
   -0.000357     0.000000     0.004507
```

Dividing by ne²/mₑ = 0.2818, also in that unit, gives 1/m in 1/mₑ:

```
    0.00894     0.00000    -0.00127
    0.00000     0.02329     0.00000
   -0.00127     0.00000     0.01600
```

Its principal masses are over 30 along [−1 0 0], over 30 along [0 0 −1] and over 30 along (0.99, 0.00, 0.17). The conductivity mass of grains side by side is their harmonic mean, 62.2 mₑ, which says only that the band is flat and its carriers are localised. The Fermi level lies 0.256 eV from the edge, inside the gap, where one parabolic band of free electrons would hold 1.24×10¹⁵ per cm³. The density-of-states mass is therefore (1.00×10¹⁷/1.24×10¹⁵)^(2/3) = 18.7 mₑ.

With four different tenths of the k-points left out of the fit, though never the two at the edges, the conductivity mass is 63.05, 63.14, 62.59 and 61.75. Its largest change, 0.94 mₑ, is taken as the error from the sampling.

For electrons at 300 K, BoltzTraP2 returned these densities and conductivities, with σ/τ in 10¹⁶ S/(m s):

| Fermi level into the band (eV) | Electrons per cm³ | xx | xy | xz | yy | yz | zz |
| --- | --- | --- | --- | --- | --- | --- | --- |
| −0.320 | 1.07×10¹⁶ | 0.0000 | 0.0000 | 0.0000 | 0.0000 | 0.0000 | 0.0000 |
| −0.300 | 2.32×10¹⁶ | 0.0000 | 0.0000 | 0.0000 | 0.0000 | 0.0000 | 0.0000 |
| −0.280 | 5.02×10¹⁶ | 0.0001 | 0.0000 | 0.0000 | 0.0000 | 0.0000 | 0.0000 |
| −0.260 | 1.09×10¹⁷ | 0.0001 | 0.0000 | 0.0000 | 0.0001 | 0.0000 | 0.0000 |
| −0.240 | 2.36×10¹⁷ | 0.0003 | 0.0000 | 0.0000 | 0.0002 | 0.0000 | 0.0000 |
| −0.220 | 5.11×10¹⁷ | 0.0006 | 0.0000 | 0.0000 | 0.0004 | 0.0000 | 0.0000 |
| −0.200 | 1.11×10¹⁸ | 0.0014 | 0.0000 | 0.0000 | 0.0008 | 0.0000 | 0.0000 |
| −0.180 | 2.40×10¹⁸ | 0.0030 | 0.0000 | 0.0000 | 0.0018 | 0.0000 | 0.0001 |
| −0.160 | 5.20×10¹⁸ | 0.0064 | 0.0000 | 0.0000 | 0.0039 | 0.0000 | 0.0002 |
| −0.140 | 1.12×10¹⁹ | 0.0139 | 0.0000 | −0.0001 | 0.0084 | 0.0000 | 0.0004 |
| −0.120 | 2.43×10¹⁹ | 0.0299 | 0.0000 | −0.0002 | 0.0180 | 0.0000 | 0.0009 |
| −0.100 | 5.21×10¹⁹ | 0.0636 | 0.0000 | −0.0003 | 0.0382 | 0.0000 | 0.0019 |

Between those rows, the 1.0×10¹⁷ electrons per cm³ of a net doping of 10¹⁷ have this σ/τ, in the same unit:

```
    0.000124     0.000000    -0.000001
    0.000000     0.000075     0.000000
   -0.000001     0.000000     0.000004
```

Dividing by ne²/mₑ = 0.2818, also in that unit, gives 1/m in 1/mₑ:

```
    0.00044     0.00000     0.00000
    0.00000     0.00027     0.00000
    0.00000     0.00000     0.00001
```

Its principal masses are over 30 along [0 −1 0], over 30 along [−1 0 0] and over 30 along [0 0 −1]. The conductivity mass of grains side by side is their harmonic mean, 4170 mₑ, which says only that the band is flat and its carriers are localised. The Fermi level lies 0.262 eV from the edge, inside the gap, where one parabolic band of free electrons would hold 9.88×10¹⁴ per cm³. The density-of-states mass is therefore (1.00×10¹⁷/9.88×10¹⁴)^(2/3) = 21.7 mₑ.

With four different tenths of the k-points left out of the fit, though never the two at the edges, the conductivity mass is 4186, 4171, 4162 and 4176. Its largest change, 14 mₑ, is taken as the error from the sampling. BoltzTraP2's four fits and sums, for both carriers, took 10 s on 4 CPUs (AMD EPYC).

Hotter carriers reach further from the edge, where a band is no longer a parabola and other valleys begin:

| Carriers | T (K) | Lightest | Middle | Heaviest | Conductivity mass | Density-of-states mass |
| --- | --- | --- | --- | --- | --- | --- |
| holes | 300 | over 30 | over 30 | over 30 | over 30 | 18.7 |
| holes | 600 | over 30 | over 30 | over 30 | over 30 | 12.9 |
| holes | 900 | over 30 | over 30 | over 30 | over 30 | 9.69 |
| electrons | 300 | over 30 | over 30 | over 30 | over 30 | 21.7 |
| electrons | 600 | over 30 | over 30 | over 30 | over 30 | 11.5 |
| electrons | 900 | over 30 | over 30 | over 30 | over 30 | 8.12 |

### The undoped crystal

A band holds carriers as N = 2(m kT/2πħ²)^(3/2) levels at its edge would, with m the density-of-states mass above. Heat then excites nᵢ = √(N_c N_v) exp(−E_g/2kT) of each kind. The gap is 3.879 eV, as these bands have it, and is kept at its value for atoms at rest.

| T (K) | N_c (per cm³) | N_v (per cm³) | E_g/2kT | nᵢ (per cm³) | Fermi level above the valence top (eV) |
| --- | --- | --- | --- | --- | --- |
| 300 | 2.54×10²¹ | 2.03×10²¹ | 75.02 | 5.99×10⁻¹² | 1.936 |
| 600 | 2.78×10²¹ | 3.29×10²¹ | 37.51 | 1.55×10⁵ | 1.944 |
| 900 | 3.02×10²¹ | 3.93×10²¹ | 25.01 | 4.76×10¹⁰ | 1.950 |

### Limits

A mass's error bar is its largest change when a tenth of the k-points is left out of the fit. That covers the sampling alone, and not the functional or the model. Spin–orbit coupling is left out of S16, though heavy elements make up much of a band edge in the run that relaxed the cell, so that side's mass is uncertain. Spin–orbit coupling is left out, though it's strong in the open f shell of Yb. So the moments are of spin alone, and wherever f states carry the current these values may be off by far more than their error bars. Any open shell's filling is the one in which the run settled, and wasn't compared with others. No Boltzmann mobility is given. Moments that heat has disordered would scatter the carriers and change their bands, which this calculation leaves out. Whether the crystal can be doped is a question for its defects.

## Thermoelectric transport in LaYb2Ge3F19 (S16)

The bands are VASP's, in r²SCAN, with a Hubbard U where the polymorph has one.

The values are those of state S16, which stands for the polymorph. The bands, and any rates of scattering, are those of the calculation of the carriers.

### From the bands alone

The Seebeck coefficient S is the mean entropy that a carrier takes with it, over its charge. It depends on how the time between collisions changes with energy, and not on its size, so with few carriers, all of one kind, the bands nearly settle it. Rigid bands are filled to each doping. Two simple models show how much it hangs on the scattering: one time for all carriers, and a rate in proportion to the density of states, as sound waves give. σ/τ is the conductivity for each second of that one time. A mean S is tr(σS)/tr σ, in which each direction counts by its conductivity, so off-diagonal terms can put it outside the three entries shown. The second model's rate can turn the sign of S, which is that model's doing and no prediction. Where heat excites about as many carriers as the doping gives, electrons and holes cancel in S, which then hangs on the gap and on the ratio of their times.

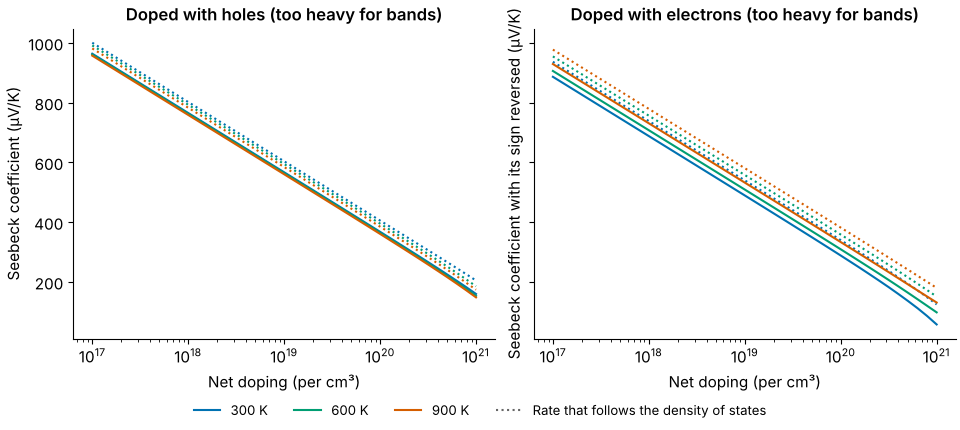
The Seebeck coefficient of LaYb2Ge3F19 (S16) from its bands alone, for grains side by side. Solid lines give every carrier the same time between collisions, and dotted ones a rate of scattering in proportion to the density of states. Where the carriers are too heavy for bands, the values are only formal.

With holes, which are too heavy for band transport, so that these are formal values, BoltzTraP2's sums give the following, with S in μV/K:

| T (K) | Net doping per cm³ | Fermi level into the band (eV) | S xx | S yy | S zz | Mean S | Mean S in the second model | σ/τ (S/(m s)) |
| --- | --- | --- | --- | --- | --- | --- | --- | --- |
| 300 | 10¹⁷ | −0.256 | +995 | +956 | +959 | +964 | +1001 | 4.53×10¹³ |
| 300 | 3×10¹⁷ | −0.228 | +901 | +862 | +864 | +870 | +906 | 1.36×10¹⁴ |
| 300 | 10¹⁸ | −0.197 | +797 | +758 | +760 | +766 | +802 | 4.53×10¹⁴ |
| 300 | 3×10¹⁸ | −0.168 | +702 | +663 | +666 | +671 | +708 | 1.36×10¹⁵ |
| 300 | 10¹⁹ | −0.137 | +598 | +559 | +562 | +567 | +604 | 4.53×10¹⁵ |
| 300 | 3×10¹⁹ | −0.109 | +503 | +464 | +467 | +472 | +509 | 1.35×10¹⁶ |
| 300 | 10²⁰ | −0.077 | +399 | +360 | +363 | +368 | +406 | 4.48×10¹⁶ |
| 300 | 3×10²⁰ | −0.048 | +301 | +263 | +267 | +271 | +311 | 1.31×10¹⁷ |
| 300 | 10²¹ | −0.012 | +187 | +151 | +157 | +160 | +205 | 4.04×10¹⁷ |
| 600 | 10¹⁷ | −0.538 | +975 | +956 | +961 | +961 | +992 | 2.80×10¹³ |
| 600 | 3×10¹⁷ | −0.481 | +880 | +861 | +866 | +867 | +897 | 8.40×10¹³ |
| 600 | 10¹⁸ | −0.419 | +776 | +757 | +762 | +763 | +793 | 2.80×10¹⁴ |
| 600 | 3×10¹⁸ | −0.362 | +681 | +663 | +667 | +668 | +699 | 8.40×10¹⁴ |
| 600 | 10¹⁹ | −0.300 | +578 | +559 | +564 | +564 | +595 | 2.80×10¹⁵ |
| 600 | 3×10¹⁹ | −0.243 | +483 | +464 | +469 | +469 | +500 | 8.37×10¹⁵ |
| 600 | 10²⁰ | −0.180 | +378 | +359 | +364 | +365 | +395 | 2.77×10¹⁶ |
| 600 | 3×10²⁰ | −0.121 | +280 | +262 | +267 | +267 | +298 | 8.11×10¹⁶ |
| 600 | 10²¹ | −0.051 | +165 | +147 | +153 | +153 | +186 | 2.46×10¹⁷ |
| 900 | 10¹⁷ | −0.820 | +966 | +954 | +958 | +958 | +982 | 2.02×10¹³ |
| 900 | 3×10¹⁷ | −0.735 | +871 | +859 | +863 | +863 | +887 | 6.07×10¹³ |
| 900 | 10¹⁸ | −0.642 | +767 | +755 | +759 | +759 | +783 | 2.02×10¹⁴ |
| 900 | 3×10¹⁸ | −0.557 | +673 | +660 | +664 | +664 | +689 | 6.07×10¹⁴ |
| 900 | 10¹⁹ | −0.463 | +569 | +557 | +561 | +561 | +585 | 2.02×10¹⁵ |
| 900 | 3×10¹⁹ | −0.378 | +474 | +462 | +466 | +466 | +490 | 6.05×10¹⁵ |
| 900 | 10²⁰ | −0.283 | +369 | +357 | +361 | +361 | +385 | 2.00×10¹⁶ |
| 900 | 3×10²⁰ | −0.195 | +271 | +259 | +263 | +263 | +288 | 5.84×10¹⁶ |
| 900 | 10²¹ | −0.091 | +156 | +144 | +149 | +149 | +174 | 1.76×10¹⁷ |

With four different tenths of the k-points left out of the fit, the mean S at 300 K and 10¹⁹ holes per cm³ is +567.7, +568.3, +566.3 and +567.2.

With electrons, which are too heavy for band transport, so that these are formal values, BoltzTraP2's sums give the following, with S in μV/K:

| T (K) | Net doping per cm³ | Fermi level into the band (eV) | S xx | S yy | S zz | Mean S | Mean S in the second model | σ/τ (S/(m s)) |
| --- | --- | --- | --- | --- | --- | --- | --- | --- |
| 300 | 10¹⁷ | −0.262 | −886 | −888 | −891 | −887 | −937 | 6.75×10¹¹ |
| 300 | 3×10¹⁷ | −0.234 | −791 | −793 | −797 | −792 | −843 | 2.03×10¹² |
| 300 | 10¹⁸ | −0.203 | −688 | −690 | −693 | −688 | −739 | 6.75×10¹² |
| 300 | 3×10¹⁸ | −0.174 | −593 | −595 | −598 | −594 | −644 | 2.02×10¹³ |
| 300 | 10¹⁹ | −0.143 | −489 | −491 | −494 | −490 | −540 | 6.73×10¹³ |
| 300 | 3×10¹⁹ | −0.114 | −394 | −396 | −399 | −394 | −445 | 2.01×10¹⁴ |
| 300 | 10²⁰ | −0.083 | −288 | −290 | −293 | −289 | −340 | 6.52×10¹⁴ |
| 300 | 3×10²⁰ | −0.052 | −187 | −189 | −192 | −188 | −242 | 1.82×10¹⁵ |
| 300 | 10²¹ | −0.013 | −56 | −61 | −62 | −58 | −125 | 4.43×10¹⁵ |
| 600 | 10¹⁷ | −0.529 | −889 | −932 | −898 | −906 | −955 | 3.50×10¹¹ |
| 600 | 3×10¹⁷ | −0.472 | −794 | −837 | −804 | −812 | −860 | 1.05×10¹² |
| 600 | 10¹⁸ | −0.410 | −691 | −733 | −700 | −708 | −757 | 3.50×10¹² |
| 600 | 3×10¹⁸ | −0.353 | −596 | −639 | −605 | −613 | −662 | 1.05×10¹³ |
| 600 | 10¹⁹ | −0.291 | −492 | −535 | −501 | −509 | −558 | 3.49×10¹³ |
| 600 | 3×10¹⁹ | −0.234 | −397 | −440 | −406 | −414 | −463 | 1.04×10¹⁴ |
| 600 | 10²⁰ | −0.170 | −291 | −336 | −301 | −309 | −359 | 3.40×10¹⁴ |
| 600 | 3×10²⁰ | −0.110 | −191 | −241 | −201 | −212 | −262 | 9.56×10¹⁴ |
| 600 | 10²¹ | −0.033 | −63 | −143 | −79 | −98 | −151 | 2.47×10¹⁵ |
| 900 | 10¹⁷ | −0.800 | −896 | −968 | −913 | −930 | −978 | 2.51×10¹¹ |
| 900 | 3×10¹⁷ | −0.715 | −801 | −873 | −818 | −835 | −883 | 7.54×10¹¹ |
| 900 | 10¹⁸ | −0.621 | −697 | −769 | −715 | −731 | −779 | 2.51×10¹² |
| 900 | 3×10¹⁸ | −0.536 | −602 | −674 | −620 | −637 | −685 | 7.54×10¹² |
| 900 | 10¹⁹ | −0.443 | −499 | −571 | −516 | −533 | −581 | 2.51×10¹³ |
| 900 | 3×10¹⁹ | −0.357 | −403 | −476 | −421 | −438 | −486 | 7.49×10¹³ |
| 900 | 10²⁰ | −0.262 | −298 | −373 | −316 | −334 | −382 | 2.45×10¹⁴ |
| 900 | 3×10²⁰ | −0.172 | −198 | −279 | −218 | −238 | −286 | 7.01×10¹⁴ |
| 900 | 10²¹ | −0.060 | −75 | −179 | −105 | −131 | −180 | 1.96×10¹⁵ |

With four different tenths of the k-points left out of the fit, the mean S at 300 K and 10¹⁹ electrons per cm³ is −489.7, −489.7, −489.7 and −489.7.

### Limits

The error bar on a Seebeck coefficient from the bands alone is its largest change when a tenth of the k-points is left out of the fit. That covers the sampling alone, and not the functional or the model. Spin–orbit coupling is left out of S16, though heavy elements make up much of a band edge in the run that relaxed the cell, so that side's mass is uncertain. U − J is 6.9 eV on Yb f, as fixed by matching HSE06's gap in this compound. The moments were started opposed, as in the lowest of the calculated orders that fit this cell, and the cell ended with 0.0 μB. That state is kept at every temperature. Spin–orbit coupling is left out, though it's strong in the open f shell of Yb. So the moments are of spin alone, and wherever f states carry the current these values may be off by far more than their error bars. Any open shell's filling is the one in which the run settled, and wasn't compared with others. No power factor is given. Moments that heat has disordered would scatter the carriers and change their bands, which this calculation leaves out. The holes are so heavy that they may hop, and the Seebeck coefficient of a band then doesn't apply. The electrons are so heavy that they may hop, and the Seebeck coefficient of a band then doesn't apply. The bands are taken as rigid, and as they are at 0 K. Whether the crystal can be doped so far, or survives these temperatures, isn't decided here.
